# Simulated properties of Zr5Po4F12, polymorph S2 (part 2 of 2)

The nominal charges in Zr5Po4F12 are Zr +4, Po -2 and F -1. A structure search gave the polymorphs and their orderings their names. “The learned potential” is the interatomic potential of that search. PET-MAD and PET-OMat are open learned potentials, and are named wherever they're used. These logs supplement a report on the compound, whose other calculations supply the inputs that aren't derived here.

S2, an ordered state, as partly relaxed in r²SCAN+rVV10 with no U, in fractional coordinates:
P1; a 7.724, b 8.657, c 14.419, α 98.9, β 97.7, γ 116.4
Zr 0.971 0.924 0.767
Zr 0.781 0.798 0.264
Zr 0.537 0.274 0.273
Zr 0.748 0.658 0.519
Zr 0.304 0.962 0.031
Zr 0.459 0.922 0.767
Zr 0.274 0.797 0.264
Zr 0.997 0.273 0.272
Zr 0.294 0.657 0.519
Zr 0.797 0.957 0.027
Po 0.417 0.668 0.080
Po 0.617 0.685 0.842
Po 0.377 0.189 0.885
Po 0.707 0.988 0.606
Po 0.899 0.629 0.088
Po 0.117 0.688 0.848
Po 0.876 0.186 0.881
Po 0.214 0.997 0.611
F 0.481 0.254 0.130
F 0.473 0.538 0.566
F 0.827 0.659 0.658
F 0.610 0.412 0.417
F 0.844 0.769 0.405
F 0.261 0.260 0.275
F 0.458 0.079 0.349
F 0.098 0.049 0.045
F 0.495 0.651 0.430
F 0.597 0.533 0.260
F 0.683 0.127 0.231
F 0.252 0.769 0.405
F 0.964 0.254 0.129
F 0.561 0.841 0.309
F 0.286 0.658 0.658
F 0.135 0.411 0.416
F 0.313 0.998 0.185
F 0.852 0.428 0.302
F 0.921 0.078 0.348
F 0.604 0.058 0.039
F 0.981 0.582 0.508
F 0.191 0.534 0.260
F 0.900 0.997 0.183
F 0.083 0.890 0.302
Zr has 7 or 8 Po/F at 2.01–3.24 Å.
By those neighbours, the Zr polyhedra share corners, edges and faces with one another and form a three-dimensional network. All the bonds between cations and anions together form a three-dimensional network.

A calculation below may use another cell or other axes, or relax the structure again.

## Native point defects in polymorph S2 of Zr₅Po₄F₁₂

### The set-up

The host is state S2. Its space group is P1, with 42 atoms in its smallest cell.

Each defect is put in a supercell of 126 atoms, whose edges are 13.93, 13.95 and 14.42 Å and whose angles are 104.2°, 88.8° and 67.6°. A defect lies 13.93 Å from its nearest image. The supercell's vectors are the rows (1, −1, 0), (2, 1, 0) and (0, 0, 1) in the small cell's. The cell is held at the perfect crystal's size and shape, as suits a dilute defect, and all the atoms move, with no symmetry imposed.

The energies are from VASP in r²SCAN+rVV10, with plane waves to 420 eV and lighter PAW datasets than the crystal's own relaxation had, as is usual for supercells. The supercell has one k-point, (0.230, 0.270, 0.292), chosen so that the waves of the shortest lattice vectors are small there, which is meant to average a defect level's dispersion. A second point, (0.230, 0.353, −0.250), is used to measure the error of that choice. VASP's output for the small cell, with these settings, ended as follows.

```
       N       E                     dE             d eps       ncg     rms          rms(c)
...
DAV:   2    -0.892159632147E+03    0.61595E+00   -0.19326E+00 10110   0.619E+00    0.310E+00
DAV:   3    -0.892158096853E+03    0.15353E-02   -0.28118E-01  9330   0.214E+00    0.236E+00
DAV:   4    -0.892160660162E+03   -0.25633E-02   -0.59930E-02 10960   0.999E-01    0.100E+00
DAV:   5    -0.892162218967E+03   -0.15588E-02   -0.15401E-02 10210   0.492E-01    0.262E-01
DAV:   6    -0.892162416227E+03   -0.19726E-03   -0.33732E-03 10830   0.204E-01    0.180E-01
DAV:   7    -0.892162452617E+03   -0.36390E-04   -0.43505E-04  9800   0.942E-02    0.927E-02
DAV:   8    -0.892162404039E+03    0.48579E-04   -0.16505E-04  7950   0.526E-02    0.177E-02
DAV:   9    -0.892162406535E+03   -0.24963E-05   -0.35002E-05  5240   0.254E-02
   1 F= -.89216241E+03 E0= -.89216241E+03  d E =-.547745E-60

  free  energy   TOTEN  =      -892.16240653 eV
  energy  without entropy=     -892.16240653  energy(sigma->0) =     -892.16240653
```

The perfect supercell's runs took 33 min of wall time on 16 CPU cores. VASP's last iterations for it, and its energy in eV, were these.

```
       N       E                     dE             d eps       ncg     rms          rms(c)
...
DAV:   2    -0.267664326925E+04    0.13550E+00   -0.70185E-01  1448   0.159E+00    0.286E+00
DAV:   3    -0.267659003830E+04    0.53231E-01   -0.25966E-01  1504   0.154E+00    0.155E+00
DAV:   4    -0.267659473182E+04   -0.46935E-02   -0.10922E-01  1816   0.101E+00    0.569E-01
DAV:   5    -0.267659461581E+04    0.11601E-03   -0.24247E-02  1616   0.512E-01    0.388E-01
DAV:   6    -0.267659446732E+04    0.14849E-03   -0.54487E-03  1632   0.224E-01    0.219E-01
DAV:   7    -0.267659424155E+04    0.22577E-03   -0.16249E-03  1216   0.115E-01
   1 F= -.26765942E+04 E0= -.26765942E+04  d E =-.301431E-15

  free  energy   TOTEN  =     -2676.59424155 eV
  energy  without entropy=    -2676.59424155  energy(sigma->0) =    -2676.59424155
```

With the second sampling of k, which measures the error of the first, it gave this.

```
   1 F= -.26765942E+04 E0= -.26765942E+04  d E =-.150540E-32
```

Its levels round the gap, in eV, were these.

```
 k-point     1 :       0.2300    0.2700    0.2920
  band No.  band energies     occupation
    619       3.9599      2.00000
    620       4.0664      2.00000
    621       4.1011      2.00000
    622       4.1666      2.00000
    623       4.1722      2.00000
    624       4.2413      2.00000
    625       5.3035      0.00000
    626       5.3129      0.00000
    627       5.3462      0.00000
    628       5.3684      0.00000
    629       5.4510      0.00000
    630       5.5121      0.00000
```

It printed this electrostatic potential at each atom, as an electron's energy in eV. Its atoms are F 1 to 72, Zr 73 to 102 and Po 103 to 126.

```
       1 -80.8562       2 -80.5655       3 -81.0230       4 -81.4661       5 -81.3333
       6 -81.9135       7 -80.9906       8 -81.7742       9 -80.4945      10 -81.5533
      11 -81.7003      12 -81.3532      13 -80.7865      14 -81.7010      15 -81.0366
      16 -81.4293      17 -82.3088      18 -81.6885      19 -80.9949      20 -81.7712
      21 -80.6575      22 -81.5634      23 -82.2409      24 -81.7118      25 -80.8519
      26 -80.5682      27 -81.0241      28 -81.4663      29 -81.3333      30 -81.9148
      31 -80.9878      32 -81.7729      33 -80.4966      34 -81.5527      35 -81.7050
      36 -81.3548      37 -80.7841      38 -81.7002      39 -81.0380      40 -81.4285
      41 -82.3168      42 -81.6865      43 -80.9942      44 -81.7744      45 -80.6580
      46 -81.5628      47 -82.2404      48 -81.7119      49 -80.8564      50 -80.5677
      51 -81.0224      52 -81.4674      53 -81.3309      54 -81.9154      55 -80.9875
      56 -81.7756      57 -80.4967      58 -81.5535      59 -81.7028      60 -81.3541
      61 -80.7852      62 -81.6978      63 -81.0368      64 -81.4291      65 -82.3135
      66 -81.6891      67 -80.9936      68 -81.7768      69 -80.6542      70 -81.5656
      71 -82.2393      72 -81.7108      73 -85.2787      74 -87.1902      75 -87.6360
      76 -87.0038      77 -86.3284      78 -85.3194      79 -87.2115      80 -87.6191
      81 -87.0150      82 -86.3661      83 -85.2806      84 -87.1916      85 -87.6364
      86 -87.0070      87 -86.3320      88 -85.3187      89 -87.2126      90 -87.6197
      91 -87.0157      92 -86.3654      93 -85.2796      94 -87.1888      95 -87.6359
      96 -87.0055      97 -86.3285      98 -85.3172      99 -87.2132     100 -87.6172
     101 -87.0162     102 -86.3633     103-101.7668     104-101.7531     105-101.6592
     106-101.9479     107-101.7010     108-101.8045     109-101.6432     110-101.6212
     111-101.7690     112-101.7532     113-101.6596     114-101.9493     115-101.7001
     116-101.8036     117-101.6450     118-101.6177     119-101.7675     120-101.7510
     121-101.6602     122-101.9479     123-101.6988     124-101.8050     125-101.6443
     126-101.6209
```

With these settings the largest force in the small cell was 0.078 eV/Å, so its atoms were relaxed again, which left 0.025 eV/Å on a 4×3×2 mesh. All the work on the small cell took 15 min of wall time on 60 CPU cores. The perfect supercell's energy is −2676.5942 eV, or −21.2428 eV per atom, against −892.1624/42 = −21.2420 from the small cell on that mesh. Defects are compared with the perfect supercell, and the second sampling shows how much of that difference cancels.

A defect's formation energy is

E_f = E_defect − E_perfect + E_corr − Σ n_i μ_i + q (E_v + E_F),

where n_i atoms of element i are added from a reservoir at the chemical potential μ_i, q is the defect's charge, E_v is the top of the valence band, E_F is the Fermi level above it, and E_corr removes what the charge owes to the cell's finite size. The sections that follow find each term.

### The band edges and the screening

These are the small cell's levels, in eV, at the k-points that hold the valence band's top and the conduction band's bottom.

```
 k-point     8 :       0.0000    0.0000    0.5000
  band No.  band energies     occupation
    205       4.0323      2.00000
    206       4.1559      2.00000
    207       4.2124      2.00000
    208       4.5226      2.00000
    209       5.0962      0.00000
    210       5.3045      0.00000
    211       5.5850      0.00000

 k-point     1 :       0.0000    0.0000    0.5000
  band No.  band energies     occupation
    206       4.1557      2.00000
    207       4.2121      2.00000
    208       4.5224      2.00000
    209       5.0959      0.00000
    210       5.3041      0.00000
    211       5.5852      0.00000
    212       5.6328      0.00000
```

In the small cell the valence band's top is at 4.523 eV and the conduction band's bottom at 5.096 eV, from the cell's mean electrostatic potential. That is a gap of 0.57 eV, against 0.58 eV with the fuller PAW datasets and cutoff of the crystal's own relaxation.

A semilocal gap is too narrow, and it's mostly the edges that are wrong, while a localised level stays nearly put against the mean potential. So the edges were also calculated in HSE06, at the same geometry, and both functionals were given the same 2×2×1 mesh. Together the two took 10 min of wall time on 60 CPU cores.

r²SCAN+rVV10 gave these levels at the two edges.

```
 k-point     3 :       0.0000    0.5000    0.0000
  band No.  band energies     occupation
    205       3.9051      2.00000
    206       4.0434      2.00000
    207       4.2589      2.00000
    208       4.5126      2.00000
    209       5.1350      0.00000
    210       5.2585      0.00000
    211       5.5852      0.00000

 k-point     1 :       0.0000    0.0000    0.0000
  band No.  band energies     occupation
    206       4.1586      2.00000
    207       4.1966      2.00000
    208       4.5047      2.00000
    209       5.0964      0.00000
    210       5.2893      0.00000
    211       5.5697      0.00000
    212       5.6449      0.00000
```

HSE06 gave these levels at the two edges.

```
 k-point     3 :       0.0000    0.5000    0.0000
  band No.  band energies     occupation
    205       3.7372      2.00000
    206       3.8840      2.00000
    207       4.1201      2.00000
    208       4.4324      2.00000
    209       5.3507      0.00000
    210       5.5391      0.00000
    211       6.0031      0.00000

 k-point     1 :       0.0000    0.0000    0.0000
  band No.  band energies     occupation
    206       4.0181      2.00000
    207       4.0601      2.00000
    208       4.4202      2.00000
    209       5.2992      0.00000
    210       5.5776      0.00000
    211       5.9939      0.00000
    212       6.0787      0.00000
```

| Edge on that mesh | r²SCAN+rVV10 (eV) | HSE06 (eV) | Shift (eV) |
|---|---|---|---|
| Valence top | 4.513 | 4.432 | −0.080 |
| Conduction bottom | 5.096 | 5.299 | +0.203 |

With those shifts E_v = 4.523 + (−0.080) = 4.442 eV, and the gap is 5.096 + (0.203) − (4.442) = 0.86 eV. All Fermi levels and transition levels below are measured from this E_v. The defects' own energies stay those of r²SCAN+rVV10. Spin–orbit coupling is left out.

A charged defect is screened by both the electrons and the relaxed ions, so its correction needs the static permittivity.

The tensor is the one that DFT gave for this polymorph's dielectric response, and its principal values are 7.6, 13.8 and 38.8.

| Static permittivity | x | y | z |
|---|---|---|---|
| x | 38.83 | −0.09 | −0.07 |
| y | −0.09 | 7.59 | −0.04 |
| z | −0.07 | −0.04 | 13.83 |

### The chemical potentials

The potentials must add up to the crystal's energy, and mustn't be so high that another phase would grow instead. From the competing phases that the structure search had relaxed in its learned potential, those that bound this region were picked, with the pure elements, and calculated with the supercells' settings. Each takes the form that that potential puts lowest at 0 K, or a nearly equal one, so molecular elements are solids or lone molecules with no thermal energy. A phase whose cell had already been relaxed in DFT, for the crystal's stability, keeps that cell, and only its atoms move.

VASP's last line for each phase is this, with the cell that it's for.

```
F4              1 F= -.11426469E+02 E0= -.11426469E+02  d E =-.148604E-58
Zr1Po2          1 F= -.14282255E+03 E0= -.14281964E+03  d E =-.582572E-02
Zr4F16          1 F= -.21690929E+03 E0= -.21690929E+03  d E =-.135928E-27
Zr2Po2          1 F= -.16601214E+03 E0= -.16600681E+03  d E =-.106515E-01
Po8Zr2          1 F= -.52179678E+03 E0= -.52178955E+03  d E =-.144433E-01
Po3             1 F= -.17708827E+03 E0= -.17708827E+03  d E =-.141627E-04
Zr6             1 F= -.13517328E+03 E0= -.13515958E+03  d E =-.273987E-01
Zr2Po6          1 F= -.40374658E+03 E0= -.40374093E+03  d E =-.113141E-01
Po6Zr4          1 F= -.45144174E+03 E0= -.45144136E+03  d E =-.762982E-03
```

A phase's energy is its E0 over its atoms, and its formation energy is that less the pure elements' in the same proportions. For the crystal that is −21.2420 − (0.2381 × (−22.5266) + 0.1905 × (−59.0294) + 0.5714 × (−2.8566)) = −3.002 eV per atom.

| Phase | Space group | Energy (eV/atom) | Formation energy (eV/atom) | In the learned potential | Source | Wall time |
|---|---|---|---|---|---|---|
| F | C2/c | −2.8566 | 0.000 | 0.000 | DFT | 4 min on 16 CPU cores, with the cell's relaxation |
| ZrPo₂ | P-3m1 | −47.6065 | −0.745 | −0.691 | DFT | 47 s on 16 CPU cores, with the cell held |
| ZrF₄ | P2_1/c | −10.8455 | −4.055 | −4.013 | DFT | 6 min on 60 CPU cores, with the cell's relaxation |
| ZrPo | P4/nmm | −41.5017 | −0.724 | −0.686 | DFT | 4 min on 16 CPU cores, with the cell's relaxation |
| ZrPo₄ | P4/mcc | −52.1790 | −0.450 | −0.482 | DFT | 11 min on 16 CPU cores, with the cell's relaxation |
| Po | P3_221 | −59.0294 | 0.000 | 0.000 | DFT | 6 min on 16 CPU cores, with the cell's relaxation |
| Zr | Ibam | −22.5266 | 0.000 | 0.000 | DFT | 8 min on 16 CPU cores, with the cell's relaxation |
| ZrPo₃ | P2_1/m | −50.4676 | −0.564 | −0.582 | DFT | 22 min on 16 CPU cores, with the cell's relaxation |
| Zr₂Po₃ | P2_1/m | −45.1441 | −0.716 | −0.697 | DFT | 34 min on 16 CPU cores, with the cell's relaxation |
| Zr₅Po₄F₁₂ | P1 | −21.2420 | −3.002 |  | DFT |  |

With these settings the crystal lies 107 meV per atom above a mixture of ZrPo₂ and ZrF₄, so no chemical potentials make it stable. A choice has to be made, and the one made here is to raise every other phase by those 107 meV per atom. The crystal then just touches that mixture, and the potentials can move only as far as the mixture's own can. This describes a metastable crystal that is kept from splitting, and a potential can exceed its pure element's by that much.

Writing Δμ for a potential less the pure element's, the crystal requires 0.2381 Δμ(Zr) + 0.1905 Δμ(Po) + 0.5714 Δμ(F) = −3.002 eV. The region's corners are these, in eV.

| Δμ(Zr) | Δμ(Po) | Δμ(F) | Phases that it touches |
|---|---|---|---|
| −2.09 | 0.09 | −4.41 | ZrPo₂, ZrF₄, ZrPo₃ |
| −0.55 | −0.68 | −4.80 | ZrPo₂, ZrF₄, ZrPo |

Two conditions are followed in full, each the mean of the corners at one extreme. F-rich, where the crystal touches ZrPo₂, ZrF₄ and ZrPo₃, has Δμ = −2.09 eV for Zr, 0.09 eV for Po and −4.41 eV for F. F-poor, where the crystal touches ZrPo₂, ZrF₄ and ZrPo, has Δμ = −0.55 eV for Zr, −0.68 eV for Po and −4.80 eV for F.

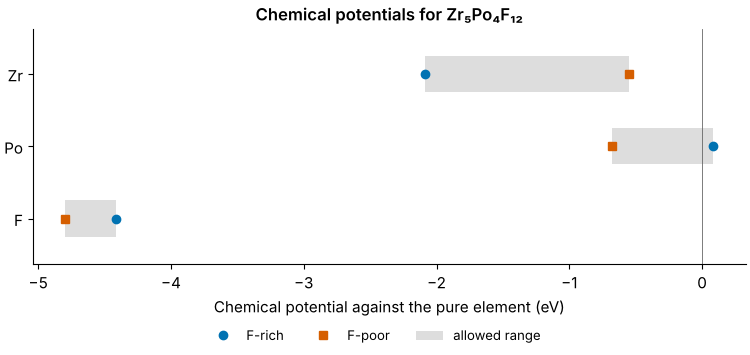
The range over which each element's chemical potential can vary, and its values under the two conditions that are used. The ranges aren't independent, since the potentials must add up to the crystal's own energy.

### Choosing each defect's site

The small cell has 42 distinct sites, and the widest corners of the atoms' Voronoi cells give 8 distinct voids. Its vectors are (7.724, 0.000, 0.000), (−3.856, 7.751, 0.000) and (−1.941, −3.457, 13.864) Å.

| Site | Fractional coordinates | In the small cell | Nearest atom (Å) |
|---|---|---|---|
| Zr1 | 0.971 0.924 0.767 | 1 |  |
| Zr2 | 0.781 0.798 0.264 | 1 |  |
| Zr3 | 0.537 0.274 0.273 | 1 |  |
| Zr4 | 0.748 0.658 0.519 | 1 |  |
| Zr5 | 0.304 0.962 0.031 | 1 |  |
| Zr6 | 0.459 0.922 0.767 | 1 |  |
| Zr7 | 0.274 0.797 0.264 | 1 |  |
| Zr8 | 0.997 0.273 0.272 | 1 |  |
| Zr9 | 0.294 0.657 0.519 | 1 |  |
| Zr10 | 0.797 0.957 0.027 | 1 |  |
| Po1 | 0.417 0.668 0.080 | 1 |  |
| Po2 | 0.617 0.685 0.842 | 1 |  |
| Po3 | 0.377 0.189 0.885 | 1 |  |
| Po4 | 0.707 0.988 0.606 | 1 |  |
| Po5 | 0.899 0.629 0.088 | 1 |  |
| Po6 | 0.117 0.688 0.848 | 1 |  |
| Po7 | 0.876 0.186 0.881 | 1 |  |
| Po8 | 0.214 0.997 0.611 | 1 |  |
| F1 | 0.481 0.254 0.130 | 1 |  |
| F2 | 0.473 0.538 0.566 | 1 |  |
| F3 | 0.827 0.659 0.658 | 1 |  |
| F4 | 0.610 0.412 0.417 | 1 |  |
| F5 | 0.844 0.769 0.405 | 1 |  |
| F6 | 0.261 0.260 0.275 | 1 |  |
| F7 | 0.458 0.079 0.349 | 1 |  |
| F8 | 0.098 0.049 0.045 | 1 |  |
| F9 | 0.495 0.651 0.430 | 1 |  |
| F10 | 0.597 0.533 0.260 | 1 |  |
| F11 | 0.683 0.127 0.231 | 1 |  |
| F12 | 0.252 0.769 0.405 | 1 |  |
| F13 | 0.964 0.254 0.129 | 1 |  |
| F14 | 0.561 0.841 0.309 | 1 |  |
| F15 | 0.286 0.658 0.658 | 1 |  |
| F16 | 0.135 0.411 0.416 | 1 |  |
| F17 | 0.313 0.998 0.185 | 1 |  |
| F18 | 0.852 0.428 0.302 | 1 |  |
| F19 | 0.921 0.078 0.348 | 1 |  |
| F20 | 0.604 0.058 0.039 | 1 |  |
| F21 | 0.981 0.582 0.508 | 1 |  |
| F22 | 0.191 0.534 0.260 | 1 |  |
| F23 | 0.900 0.997 0.183 | 1 |  |
| F24 | 0.083 0.890 0.302 | 1 |  |
| void 1 | 0.650 0.314 0.738 | 1 | 3.16 |
| void 2 | 0.158 0.315 0.739 | 1 | 3.15 |
| void 3 | 0.806 0.343 0.721 | 1 | 2.96 |
| void 4 | 0.019 0.343 0.721 | 1 | 2.96 |
| void 5 | 0.090 0.268 0.589 | 1 | 2.95 |
| void 6 | 0.598 0.270 0.592 | 1 | 2.94 |
| void 7 | 0.920 0.374 0.685 | 1 | 2.93 |
| void 8 | 0.531 0.354 0.711 | 1 | 2.92 |

Every vacancy, interstitial and antisite was first relaxed, shaken and neutral, in the potential PET-MAD, with the far atoms held, and the lowest site of each kind went on to DFT. Cations and anions were put on one another's sites only where their electronegativities are close. Such a potential knows no charge states, so a charged defect may prefer another site. The table gives the energy that it returned for each, in eV, with a star where the relaxation hadn't ended. The perfect supercell's was −851.083.

| Defect | Sites | Chosen |
|---|---|---|
| Zr vacancy | Zr1 −839.154; Zr2 −837.910; Zr3 −837.223; Zr4 −836.862*; Zr5 −839.565; Zr6 −839.093; Zr7 −837.912; Zr8 −837.174; Zr9 −836.857*; Zr10 −839.706 | Zr10 |
| Zr interstitial | void 1 −858.063; void 2 −858.087; void 3 −858.048; void 4 −858.073; void 5 −856.491*; void 6 −856.462; void 7 −856.611; void 8 −858.145 | void 8 |
| Po vacancy | Po1 −846.869; Po2 −845.889; Po3 −845.704; Po4 −845.951; Po5 −847.114; Po6 −845.396; Po7 −846.053; Po8 −846.029 | Po5 |
| Po interstitial | void 1 −853.477; void 2 −853.467; void 3 −853.481; void 4 −853.468; void 5 −853.526; void 6 −853.535; void 7 −852.317*; void 8 −853.474 | void 6 |
| Po-on-F antisite | F1 −845.689; F2 −846.342; F3 −846.428; F4 −845.554; F5 −844.891; F6 −843.967; F7 −845.853; F8 −845.710; F9 −845.467; F10 −843.895; F11 −843.242; F12 −844.869; F13 −845.848; F14 −844.576*; F15 −846.489; F16 −845.514; F17 −844.628; F18 −844.360; F19 −845.828; F20 −845.757; F21 −845.982; F22 −844.041*; F23 −843.451*; F24 −844.577 | F15 |
| F vacancy | F1 −843.468; F2 −844.567; F3 −844.542; F4 −843.428; F5 −843.363; F6 −842.034; F7 −843.517; F8 −842.907; F9 −844.591; F10 −843.390*; F11 −843.253; F12 −843.337; F13 −843.568; F14 −843.302; F15 −844.552; F16 −843.469; F17 −843.618; F18 −843.238*; F19 −843.556; F20 −843.268; F21 −843.742; F22 −843.498; F23 −843.686; F24 −843.301 | F9 |
| F interstitial | void 1 −856.384; void 2 −856.351; void 3 −856.382; void 4 −856.347; void 5 −856.676; void 6 −856.613; void 7 −854.646; void 8 −856.377 | void 5 |
| F-on-Po antisite | Po1 −853.996; Po2 −853.244; Po3 −852.861; Po4 −853.254; Po5 −854.184; Po6 −852.812; Po7 −852.882; Po8 −853.260 | Po5 |

Together these 98 relaxations took 3 min of wall time on 60 CPU cores.

### How a charged supercell is read

A charged supercell has a neutralising background, and its charge meets its own images. The correction is that of Kumagai and Oba: the energy of a point charge's lattice in the permittivity above is taken away, and so is q times the constant by which the potential at the far atoms differs from that point charge's. The scatter about that constant, to which strain, shifted layers and any carrier held far from the defect also add, goes into the error bar. One thing is added to their method. A host atom whose potential misses the far atoms' median by over 1.5 V, and five times their median miss, has usually changed its charge or its bonds. So it and its nearest neighbours aren't counted among the far atoms.

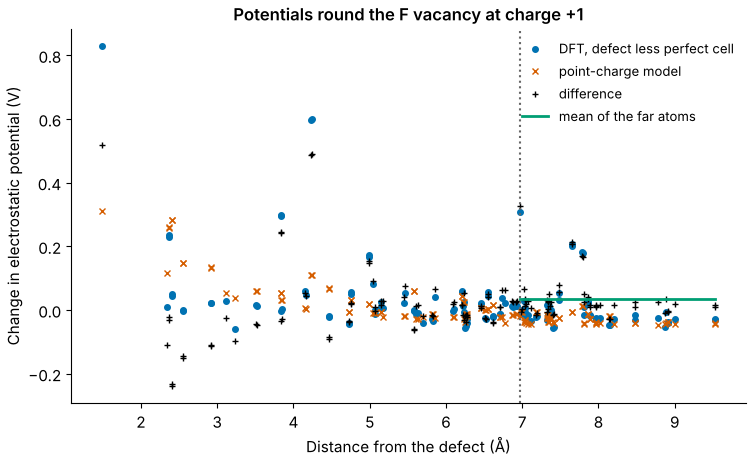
The change in potential at each atom round the F vacancy at charge +1, against that of a screened point charge. Beyond the dotted line, at 6.97 Å, the difference averages 0.036 V and scatters by 0.066 V.

Each defect's orbitals are measured from the perfect supercell's highest filled level, 4.241 eV, after aligning the two cells' mean potentials. Those well inside its gap, which ends at 1.06 eV on this scale, are listed, with the last filled and first empty ones. That highest level isn't E_v, since the supercell's one k-point misses the true band edges. In the same functional those lie at 0.28 and 0.85 eV on this scale. Atoms are numbered as in each supercell.

An orbital spans 1/Σw² atoms, where w are its shares in the atoms' spheres. The perfect supercell's highest filled and lowest empty orbitals span 25 and 19.7. A carrier counts as gone to a band if its orbital spans over 40% as many atoms as that band's, and lies no more than 0.35 eV into the gap from it. If the orbital closely resembles the band's own, twice that depth is allowed. An orbital that spans at most 12 atoms, and is centred within 3.2 Å of the defect, always counts as the defect's own. So does one that is mostly on a single ion, or whose band's edge is itself a level of single ions.

### The defects, one by one

Each energy's error bar adds these in quadrature, in this order: its change with the second sampling of k, the charge times the scatter of the far atoms' potentials, and the energy that the optimiser still expected to gain, or that of the last three steps where a large force was left. The sum goes up to the next 0.01 eV, unless it's within 0.003 eV of the one below, and is never under 0.01 eV. In VASP's lines F is the free energy and E0 the energy without smearing, which is the one used, and the count of steps starts again whenever the program did. Each defect's first charges were guessed from its ions' nominal charges or valence electrons, and go up to three steps towards neutral or just past it. The cheaper defects at least got a further charge where the last had a half-filled level or lost a carrier to a band, and some a second start where two charges had relaxed to different structures. A transition level's error bar is found in the same way, from the difference of its two states' changes with k and from their other parts, over the change of charge.

The nominal charges, +4 for Zr, −2 for Po and −1 for F, balance the formula and choose the charges and dopants that are tried. They needn't be the ions' real ones.

#### The Zr vacancy, on site Zr10

##### Charge 0, from the atoms of charge −1

VASP printed this energy after each step of the relaxation, in eV, and then these last iterations.

```
   1 F= -.26497268E+04 E0= -.26497265E+04  d E =-.521800E-03
   1 F= -.26494726E+04 E0= -.26494726E+04  d E =-.264947E+04
   2 F= -.26498415E+04 E0= -.26498415E+04  d E =-.264984E+04
   3 F= -.26499975E+04 E0= -.26499975E+04  d E =-.265000E+04
   4 F= -.26499819E+04 E0= -.26499819E+04  d E =-.264998E+04
   5 F= -.26500411E+04 E0= -.26500411E+04  d E =-.265004E+04
   6 F= -.26500200E+04 E0= -.26500200E+04  d E =-.265002E+04
   7 F= -.26501217E+04 E0= -.26501217E+04  d E =-.265012E+04
   8 F= -.26501372E+04 E0= -.26501372E+04  d E =-.265014E+04
   9 F= -.26501496E+04 E0= -.26501496E+04  d E =-.265015E+04
  10 F= -.26501429E+04 E0= -.26501429E+04  d E =-.265014E+04
  11 F= -.26501674E+04 E0= -.26501674E+04  d E =-.265017E+04
  12 F= -.26501640E+04 E0= -.26501640E+04  d E =-.265016E+04
  13 F= -.26501877E+04 E0= -.26501877E+04  d E =-.265019E+04
  14 F= -.26501655E+04 E0= -.26501655E+04  d E =-.265017E+04
  15 F= -.26501989E+04 E0= -.26501989E+04  d E =-.265020E+04
  16 F= -.26501908E+04 E0= -.26501908E+04  d E =-.265019E+04
  17 F= -.26502007E+04 E0= -.26502007E+04  d E =-.265020E+04
  18 F= -.26501963E+04 E0= -.26501963E+04  d E =-.265020E+04
  19 F= -.26502033E+04 E0= -.26502033E+04  d E =-.265020E+04
  20 F= -.26501909E+04 E0= -.26501909E+04  d E =-.265019E+04
  21 F= -.26502055E+04 E0= -.26502055E+04  d E =-.265021E+04
  22 F= -.26501852E+04 E0= -.26501852E+04  d E =-.265019E+04
  23 F= -.26502104E+04 E0= -.26502104E+04  d E =-.265021E+04
  24 F= -.26502085E+04 E0= -.26502085E+04  d E =-.265021E+04
  25 F= -.26502144E+04 E0= -.26502144E+04  d E =-.265021E+04
  26 F= -.26502112E+04 E0= -.26502112E+04  d E =-.265021E+04
  27 F= -.26502209E+04 E0= -.26502209E+04  d E =-.265022E+04
  28 F= -.26502166E+04 E0= -.26502166E+04  d E =-.265022E+04
  29 F= -.26502304E+04 E0= -.26502304E+04  d E =-.265023E+04
  30 F= -.26502188E+04 E0= -.26502188E+04  d E =-.265022E+04
  31 F= -.26502408E+04 E0= -.26502408E+04  d E =-.265024E+04
  32 F= -.26502235E+04 E0= -.26502235E+04  d E =-.265022E+04
  33 F= -.26502449E+04 E0= -.26502449E+04  d E =-.265024E+04
  34 F= -.26502332E+04 E0= -.26502332E+04  d E =-.265023E+04
  35 F= -.26502496E+04 E0= -.26502496E+04  d E =-.265025E+04
  36 F= -.26502447E+04 E0= -.26502447E+04  d E =-.265024E+04
  37 F= -.26502531E+04 E0= -.26502531E+04  d E =-.265025E+04
  38 F= -.26502499E+04 E0= -.26502499E+04  d E =-.265025E+04
  39 F= -.26502566E+04 E0= -.26502566E+04  d E =-.265026E+04
  40 F= -.26502522E+04 E0= -.26502522E+04  d E =-.265025E+04
  41 F= -.26502596E+04 E0= -.26502596E+04  d E =-.265026E+04
  42 F= -.26502556E+04 E0= -.26502556E+04  d E =-.265026E+04
  43 F= -.26502622E+04 E0= -.26502622E+04  d E =-.265026E+04
  44 F= -.26502538E+04 E0= -.26502538E+04  d E =-.265025E+04
  45 F= -.26502633E+04 E0= -.26502633E+04  d E =-.265026E+04
  46 F= -.26502601E+04 E0= -.26502601E+04  d E =-.265026E+04
  47 F= -.26502640E+04 E0= -.26502640E+04  d E =-.265026E+04
  48 F= -.26502603E+04 E0= -.26502603E+04  d E =-.265026E+04
   1 F= -.26502603E+04 E0= -.26502603E+04  d E =-.230289E-11

       N       E                     dE             d eps       ncg     rms          rms(c)
DAV:   1    -0.265026040041E+04   -0.26503E+04   -0.15581E-03   928   0.148E-01    0.774E-02
DAV:   2    -0.265026025780E+04    0.14261E-03   -0.69102E-04   856   0.865E-02    0.510E-02
DAV:   3    -0.265026026688E+04   -0.90759E-05   -0.82170E-05   680   0.298E-02    0.312E-02
DAV:   4    -0.265026025925E+04    0.76302E-05   -0.81900E-05   680   0.355E-02
   1 F= -.26502603E+04 E0= -.26502603E+04  d E =-.230289E-11

  free  energy   TOTEN  =     -2650.26025925 eV
  energy  without entropy=    -2650.26025925  energy(sigma->0) =    -2650.26025925
```

It has 4 holes more than the nominal charges would give. It started from an earlier relaxed structure of charge −1, whose atoms had ended in other places. In 50 steps F fell by 0.53 eV, E0 ended at −2650.2603 eV, and the largest force ended at 0.090 eV/Å. Its electrons are even in number, and this run had no unpaired spins. The relaxation and the second sampling of k took 106 min of wall time on 16 CPU cores.

Its atoms are F 1 to 72, Zr 73 to 101 and Po 102 to 125. These are the relaxed atoms nearest to the defect, and any others that moved far.

| Atom | From the defect (Å) | Offset x, y, z (Å) | Moved (Å) |
|---|---|---|---|
| F44 | 1.85 | −1.80 0.20 0.36 | 0.59 |
| F56 | 2.00 | 1.88 0.57 0.32 | 0.13 |
| F23 | 2.25 | 0.28 −0.26 2.22 | 0.08 |
| Po103 | 2.39 | −0.07 −1.00 −2.17 | 0.62 |
| Po116 | 2.63 | −0.02 1.92 −1.80 | 0.43 |
| F37 | 2.66 | −0.23 2.15 1.55 | 0.28 |
| F35 | 3.62 | −1.95 0.58 3.00 | 0.17 |
| Po106 | 3.66 | 2.07 −2.83 1.05 | 0.31 |
| Zr77 | 3.68 | −3.67 0.22 0.04 | 0.26 |
| Zr86 | 3.70 | 3.70 0.05 0.09 | 0.17 |
| Zr89 | 3.70 | −0.11 1.56 3.35 | 0.09 |
| Zr74 | 3.88 | 0.36 −1.98 3.32 | 0.37 |
| F14 | 4.19 | −1.71 −1.92 3.31 | 0.67 |
| Zr73 | 4.21 | 1.98 0.62 −3.66 | 0.05 |
| Po102 | 4.54 | −3.56 −2.76 0.58 | 1.66 |
| F48 | 4.74 | 2.13 −1.32 4.02 | 0.34 |
| F24 | 6.94 | −5.73 −1.95 3.40 | 0.64 |
| Po122 | 6.97 | 4.98 4.86 0.43 | 0.91 |

These pairs are much closer than any of their kind in the perfect crystal: Po–Po at 2.94 Å, Po–Po at 3.06 Å and Po–Po at 3.19 Å.

VASP's levels round the last filled one were these, in eV.

```
 k-point     1 :       0.2300    0.2700    0.2920
  band No.  band energies     occupation
    613       3.7558      2.00000
    614       3.8405      2.00000
    615       4.0110      2.00000
    616       4.0654      2.00000
    617       4.1057      2.00000
    618       4.1629      2.00000
    619       5.1458      0.00000
    620       5.2215      0.00000
    621       5.2617      0.00000
    622       5.2683      0.00000
    623       5.3502      0.00000
    624       5.3887      0.00000
```

The mean potential at the atoms differs from the perfect cell's so that +0.109 eV is added to each, and the perfect cell's highest filled level, 4.241 eV, is taken away. The shares are from VASP's projections on the atoms.

| Band | Level (eV) | Filling | Atoms spanned | Largest shares |
|---|---|---|---|---|
| 618 | 0.03 | 1.00 | 18.1 | Po111 11%, Po124 10%, Po112 9% |
| 619 | 1.01 | 0.00 | 22.5 | Zr97 11%, Zr82 9%, Zr87 7% |

E_defect − E_perfect = −2650.2603 − (−2676.5942) = 26.334 eV.

With the second sampling of k the same atoms gave this.

```
   1 F= -.26502441E+04 E0= -.26502441E+04  d E =-.177906E-43
```

There the difference is −2650.2441 − (−2676.5942) = 26.350 eV. The error bar is √(0.016² + 0.010²), which is rounded to 0.02 eV.

Against the pure elements, with E_F = 0, E_f = 26.334 + (−22.527) = 3.81 ± 0.02 eV. It becomes 3.81 + (−2.09) = 1.72 eV when F-rich and 3.81 + (−0.55) = 3.25 eV when F-poor.

##### Charge 0, another start

VASP printed this energy after each step of the relaxation, in eV, and then these last iterations.

```
   1 F= -.26473478E+04 E0= -.26473478E+04  d E =-.276466E-10  mag=     0.0000
   1 F= -.26486595E+04 E0= -.26486594E+04  d E =-.264866E+04  mag=     0.0000
   2 F= -.26491169E+04 E0= -.26491168E+04  d E =-.264912E+04  mag=     0.0000
   3 F= -.26493581E+04 E0= -.26493581E+04  d E =-.264936E+04  mag=     0.0000
   4 F= -.26492207E+04 E0= -.26492207E+04  d E =-.264922E+04  mag=     0.0000
   5 F= -.26496381E+04 E0= -.26496381E+04  d E =-.264964E+04  mag=     0.0000
   6 F= -.26495560E+04 E0= -.26495560E+04  d E =-.264956E+04  mag=    -0.0000
   7 F= -.26497493E+04 E0= -.26497493E+04  d E =-.264975E+04  mag=     0.0000
   8 F= -.26498348E+04 E0= -.26498348E+04  d E =-.264983E+04  mag=     0.0000
   9 F= -.26499031E+04 E0= -.26499031E+04  d E =-.264990E+04  mag=    -0.0000
  10 F= -.26499902E+04 E0= -.26499902E+04  d E =-.264999E+04  mag=    -0.0000
  11 F= -.26499419E+04 E0= -.26499419E+04  d E =-.264994E+04  mag=    -0.0000
  12 F= -.26500950E+04 E0= -.26500950E+04  d E =-.265009E+04  mag=     0.0000
  13 F= -.26500948E+04 E0= -.26500948E+04  d E =-.265009E+04  mag=     0.0000
  14 F= -.26501201E+04 E0= -.26501201E+04  d E =-.265012E+04  mag=     0.0000
  15 F= -.26500941E+04 E0= -.26500941E+04  d E =-.265009E+04  mag=    -0.0000
  16 F= -.26501499E+04 E0= -.26501499E+04  d E =-.265015E+04  mag=     0.0000
  17 F= -.26501498E+04 E0= -.26501498E+04  d E =-.265015E+04  mag=    -0.0000
  18 F= -.26501401E+04 E0= -.26501401E+04  d E =-.265014E+04  mag=    -0.0000
  19 F= -.26501485E+04 E0= -.26501485E+04  d E =-.265015E+04  mag=     0.0000
  20 F= -.26501353E+04 E0= -.26501353E+04  d E =-.265014E+04  mag=     0.0000
  21 F= -.26501640E+04 E0= -.26501640E+04  d E =-.265016E+04  mag=     0.0000
  22 F= -.26501244E+04 E0= -.26501244E+04  d E =-.265012E+04  mag=    -0.0000
  23 F= -.26501871E+04 E0= -.26501871E+04  d E =-.265019E+04  mag=    -0.0000
  24 F= -.26501526E+04 E0= -.26501526E+04  d E =-.265015E+04  mag=    -0.0000
  25 F= -.26501930E+04 E0= -.26501930E+04  d E =-.265019E+04  mag=     0.0000
  26 F= -.26501929E+04 E0= -.26501929E+04  d E =-.265019E+04  mag=    -0.0000
  27 F= -.26501828E+04 E0= -.26501828E+04  d E =-.265018E+04  mag=    -0.0000
  28 F= -.26501936E+04 E0= -.26501936E+04  d E =-.265019E+04  mag=     0.0000
  29 F= -.26501756E+04 E0= -.26501756E+04  d E =-.265018E+04  mag=     0.0000
  30 F= -.26502008E+04 E0= -.26502008E+04  d E =-.265020E+04  mag=    -0.0000
  31 F= -.26501684E+04 E0= -.26501684E+04  d E =-.265017E+04  mag=    -0.0000
  32 F= -.26502060E+04 E0= -.26502060E+04  d E =-.265021E+04  mag=     0.0000
  33 F= -.26502052E+04 E0= -.26502052E+04  d E =-.265021E+04  mag=     0.0000
  34 F= -.26501954E+04 E0= -.26501954E+04  d E =-.265020E+04  mag=     0.0000
   1 F= -.26501966E+04 E0= -.26501966E+04  d E =-.463917E-20  mag=     0.0000
   1 F= -.26501966E+04 E0= -.26501966E+04  d E =-.697622E-52  mag=     0.0000
   1 F= -.26500696E+04 E0= -.26500696E+04  d E =-.265007E+04  mag=    -0.0000
   2 F= -.26502058E+04 E0= -.26502058E+04  d E =-.265021E+04  mag=    -0.0000
   3 F= -.26501939E+04 E0= -.26501939E+04  d E =-.265019E+04  mag=    -0.0000
   4 F= -.26501937E+04 E0= -.26501937E+04  d E =-.265019E+04  mag=     0.0000
   5 F= -.26501809E+04 E0= -.26501809E+04  d E =-.265018E+04  mag=     0.0000
   6 F= -.26502023E+04 E0= -.26502023E+04  d E =-.265020E+04  mag=     0.0000
   7 F= -.26501531E+04 E0= -.26501531E+04  d E =-.265015E+04  mag=    -0.0000
   8 F= -.26502093E+04 E0= -.26502093E+04  d E =-.265021E+04  mag=     0.0000
   9 F= -.26501856E+04 E0= -.26501856E+04  d E =-.265019E+04  mag=     0.0000
  10 F= -.26502195E+04 E0= -.26502195E+04  d E =-.265022E+04  mag=    -0.0000
  11 F= -.26502112E+04 E0= -.26502112E+04  d E =-.265021E+04  mag=     0.0000
  12 F= -.26502202E+04 E0= -.26502202E+04  d E =-.265022E+04  mag=    -0.0000
  13 F= -.26502113E+04 E0= -.26502113E+04  d E =-.265021E+04  mag=    -0.0000
  14 F= -.26502222E+04 E0= -.26502222E+04  d E =-.265022E+04  mag=    -0.0000
  15 F= -.26501903E+04 E0= -.26501903E+04  d E =-.265019E+04  mag=     0.0000
  16 F= -.26502269E+04 E0= -.26502269E+04  d E =-.265023E+04  mag=    -0.0000
  17 F= -.26502221E+04 E0= -.26502221E+04  d E =-.265022E+04  mag=     0.0000
  18 F= -.26502125E+04 E0= -.26502125E+04  d E =-.265021E+04  mag=    -0.0000
  19 F= -.26502272E+04 E0= -.26502272E+04  d E =-.265023E+04  mag=    -0.0000
  20 F= -.26502114E+04 E0= -.26502114E+04  d E =-.265021E+04  mag=    -0.0000
  21 F= -.26502325E+04 E0= -.26502325E+04  d E =-.265023E+04  mag=     0.0000
  22 F= -.26502075E+04 E0= -.26502075E+04  d E =-.265021E+04  mag=    -0.0000
  23 F= -.26502396E+04 E0= -.26502396E+04  d E =-.265024E+04  mag=     0.0000
  24 F= -.26502318E+04 E0= -.26502318E+04  d E =-.265023E+04  mag=    -0.0000
  25 F= -.26502422E+04 E0= -.26502422E+04  d E =-.265024E+04  mag=     0.0000
  26 F= -.26502079E+04 E0= -.26502079E+04  d E =-.265021E+04  mag=    -0.0000
  27 F= -.26502436E+04 E0= -.26502436E+04  d E =-.265024E+04  mag=    -0.0000
  28 F= -.26502397E+04 E0= -.26502397E+04  d E =-.265024E+04  mag=    -0.0000
  29 F= -.26502435E+04 E0= -.26502435E+04  d E =-.265024E+04  mag=     0.0000
  30 F= -.26502297E+04 E0= -.26502297E+04  d E =-.265023E+04  mag=    -0.0000
   1 F= -.26502307E+04 E0= -.26502307E+04  d E =-.145198E-21  mag=    -0.0000

       N       E                     dE             d eps       ncg     rms          rms(c)
DAV:   1    -0.265023073014E+04   -0.26502E+04   -0.12119E-04  1360   0.193E-02    0.793E-03
DAV:   2    -0.265023073485E+04   -0.47146E-05   -0.35860E-05  1312   0.136E-02    0.899E-03
DAV:   3    -0.265023073744E+04   -0.25901E-05   -0.20607E-05  1312   0.817E-03
   1 F= -.26502307E+04 E0= -.26502307E+04  d E =-.145198E-21  mag=    -0.0000

  free  energy   TOTEN  =     -2650.23073744 eV
  energy  without entropy=    -2650.23073744  energy(sigma->0) =    -2650.23073744
```

It has 4 holes more than the nominal charges would give. It started from PET-MAD's structure, with the bonds round one or two ions bent to hold the extra charge, slightly shaken. In 68 steps F fell by 2.88 eV, E0 ended at −2650.2307 eV, and the largest force ended at 0.276 eV/Å. The cell's moment is 0.00 μB. The last 32 of those steps, a run of their own, and the second sampling of k took 317 min of wall time on 16 CPU cores.

Its atoms are F 1 to 72, Zr 73 to 101 and Po 102 to 125. These are the relaxed atoms nearest to the defect, and any others that moved far or hold much spin, with the moments that VASP found in their spheres.

| Atom | From the defect (Å) | Offset x, y, z (Å) | Moved (Å) | Moment (μB) |
|---|---|---|---|---|
| F44 | 1.86 | −1.81 0.29 0.33 | 0.48 | 0.00 |
| F56 | 1.99 | 1.88 0.58 0.32 | 0.13 | 0.00 |
| F23 | 2.24 | 0.25 −0.27 2.21 | 0.10 | 0.00 |
| Po103 | 2.35 | −0.07 −0.96 −2.14 | 0.67 | 0.00 |
| F37 | 2.66 | −0.20 2.16 1.55 | 0.26 | 0.00 |
| Po116 | 2.67 | −0.01 1.96 −1.81 | 0.38 | 0.00 |
| F35 | 3.61 | −1.96 0.58 2.97 | 0.14 | 0.00 |
| Po106 | 3.66 | 2.06 −2.84 1.05 | 0.30 | 0.00 |
| Zr77 | 3.69 | −3.68 0.23 0.04 | 0.27 | 0.00 |
| Zr86 | 3.69 | 3.69 0.06 0.09 | 0.18 | 0.00 |
| Zr89 | 3.70 | −0.12 1.57 3.35 | 0.08 | 0.00 |
| Zr74 | 3.89 | 0.35 −1.97 3.34 | 0.36 | 0.00 |
| Zr73 | 4.21 | 1.97 0.64 −3.67 | 0.06 | 0.00 |
| F54 | 4.26 | 1.97 1.45 3.49 | 0.10 | 0.00 |
| F14 | 4.32 | −1.72 −1.90 3.47 | 0.52 | 0.00 |
| Po102 | 4.45 | −3.45 −2.74 0.59 | 1.55 | 0.00 |
| F48 | 4.73 | 2.12 −1.32 4.02 | 0.33 | 0.00 |
| F24 | 6.97 | −5.74 −1.87 3.49 | 0.52 | 0.00 |
| Po122 | 7.03 | 5.05 4.87 0.47 | 0.83 | 0.00 |

These pairs are much closer than any of their kind in the perfect crystal: Po–Po at 2.94 Å, Po–Po at 3.10 Å and Po–Po at 3.22 Å.

VASP's levels round the last filled one were these, in eV. The second spin's were the same.

```
 spin component 1
 k-point     1 :       0.2300    0.2700    0.2920
  band No.  band energies     occupation
    613       3.7369      1.00000
    614       3.8330      1.00000
    615       4.0053      1.00000
    616       4.0631      1.00000
    617       4.1056      1.00000
    618       4.1627      1.00000
    619       5.1302      0.00000
    620       5.2183      0.00000
    621       5.2549      0.00000
    622       5.2662      0.00000
    623       5.3295      0.00000
    624       5.3490      0.00000
```

The mean potential at the atoms differs from the perfect cell's so that +0.112 eV is added to each, and the perfect cell's highest filled level, 4.241 eV, is taken away. The shares are from VASP's projections on the atoms.

| Band | Level (eV) | Filling | Atoms spanned | Largest shares |
|---|---|---|---|---|
| 618 | 0.03 | 1.00 | 18.8 | Po111 10%, Po124 9%, Po112 9% |
| 619 | 1.00 | 0.00 | 23.6 | Zr79 9%, Zr97 8%, Zr82 7% |

E_defect − E_perfect = −2650.2307 − (−2676.5942) = 26.363 eV.

With the second sampling of k the same atoms gave this.

```
   1 F= -.26502154E+04 E0= -.26502154E+04  d E =-.153845E-56  mag=     0.0000
```

There the difference is −2650.2154 − (−2676.5942) = 26.379 eV. The error bar is √(0.015² + 0.019²), which is rounded to 0.03 eV.

Against the pure elements, with E_F = 0, E_f = 26.363 + (−22.527) = 3.84 ± 0.03 eV. It becomes 3.84 + (−2.09) = 1.75 eV when F-rich and 3.84 + (−0.55) = 3.28 eV when F-poor. The first start shown for this charge has a formation energy lower by 0.030 eV, and that one counts.

##### Charge −1

VASP printed this energy after each step of the relaxation, in eV, and then these last iterations.

```
   1 F= -.26421780E+04 E0= -.26421780E+04  d E =-.353532E-22  mag=     1.0000
   1 F= -.26440589E+04 E0= -.26440589E+04  d E =-.264406E+04  mag=     1.0000
   2 F= -.26451980E+04 E0= -.26451980E+04  d E =-.264520E+04  mag=     1.0000
   3 F= -.26449142E+04 E0= -.26449142E+04  d E =-.264491E+04  mag=     1.0000
   4 F= -.26453908E+04 E0= -.26453908E+04  d E =-.264539E+04  mag=     1.0000
   5 F= -.26453135E+04 E0= -.26453135E+04  d E =-.264531E+04  mag=     1.0000
   6 F= -.26455187E+04 E0= -.26455187E+04  d E =-.264552E+04  mag=     1.0000
   7 F= -.26455386E+04 E0= -.26455386E+04  d E =-.264554E+04  mag=     1.0000
   8 F= -.26455018E+04 E0= -.26455018E+04  d E =-.264550E+04  mag=     1.0000
   9 F= -.26455948E+04 E0= -.26455948E+04  d E =-.264559E+04  mag=     1.0000
  10 F= -.26455477E+04 E0= -.26455477E+04  d E =-.264555E+04  mag=     1.0000
  11 F= -.26456154E+04 E0= -.26456154E+04  d E =-.264562E+04  mag=     1.0000
  12 F= -.26455574E+04 E0= -.26455574E+04  d E =-.264556E+04  mag=     1.0000
  13 F= -.26456241E+04 E0= -.26456241E+04  d E =-.264562E+04  mag=     1.0000
  14 F= -.26455956E+04 E0= -.26455956E+04  d E =-.264560E+04  mag=     1.0000
  15 F= -.26456269E+04 E0= -.26456269E+04  d E =-.264563E+04  mag=     1.0000
  16 F= -.26456134E+04 E0= -.26456134E+04  d E =-.264561E+04  mag=     1.0000
  17 F= -.26456252E+04 E0= -.26456252E+04  d E =-.264563E+04  mag=     1.0000
  18 F= -.26456097E+04 E0= -.26456097E+04  d E =-.264561E+04  mag=     1.0000
  19 F= -.26456248E+04 E0= -.26456248E+04  d E =-.264562E+04  mag=     1.0000
  20 F= -.26456003E+04 E0= -.26456003E+04  d E =-.264560E+04  mag=     1.0000
   1 F= -.26456262E+04 E0= -.26456262E+04  d E =-.787515E-19  mag=     1.0000

       N       E                     dE             d eps       ncg     rms          rms(c)
DAV:   1    -0.264562617777E+04   -0.26456E+04   -0.53669E-04  1376   0.496E-02    0.120E-02
DAV:   2    -0.264562619051E+04   -0.12739E-04   -0.13132E-04  1360   0.311E-02    0.127E-02
DAV:   3    -0.264562620184E+04   -0.11324E-04   -0.68768E-05  1312   0.212E-02
   1 F= -.26456262E+04 E0= -.26456262E+04  d E =-.787515E-19  mag=     1.0000

  free  energy   TOTEN  =     -2645.62620184 eV
  energy  without entropy=    -2645.62620184  energy(sigma->0) =    -2645.62620184
```

It has 3 holes more than the nominal charges would give. It started from the perfect crystal's positions, with the bonds round one or two ions bent to hold the extra charge, slightly shaken. In 22 steps F fell by 3.45 eV, E0 ended at −2645.6262 eV, and the largest force ended at 0.126 eV/Å. The cell's moment is 1.00 μB. The relaxation and the second sampling of k took 175 min of wall time on 16 CPU cores.

Its atoms are F 1 to 72, Zr 73 to 101 and Po 102 to 125. These are the relaxed atoms nearest to the defect, and any others that moved far or hold much spin, with the moments that VASP found in their spheres.

| Atom | From the defect (Å) | Offset x, y, z (Å) | Moved (Å) | Moment (μB) |
|---|---|---|---|---|
| F44 | 1.99 | −1.84 0.75 0.16 | 0.08 | 0.00 |
| F56 | 2.00 | 1.88 0.61 0.27 | 0.07 | 0.00 |
| F23 | 2.19 | 0.22 −0.24 2.17 | 0.10 | 0.00 |
| Po103 | 2.28 | −0.03 −0.81 −2.13 | 0.80 | 0.01 |
| F37 | 2.67 | −0.13 2.19 1.51 | 0.26 | 0.00 |
| Po116 | 2.88 | 0.00 2.13 −1.94 | 0.15 | 0.00 |
| Po102 | 3.51 | −2.32 −2.55 0.66 | 0.42 | 0.19 |
| F35 | 3.52 | −1.99 0.58 2.84 | 0.06 | 0.00 |
| Po106 | 3.60 | 1.97 −2.85 1.00 | 0.21 | 0.02 |
| Zr77 | 3.65 | −3.65 0.17 0.05 | 0.25 | −0.01 |
| Zr89 | 3.66 | −0.15 1.57 3.31 | 0.09 | 0.00 |
| Zr86 | 3.70 | 3.69 0.07 0.06 | 0.19 | 0.00 |
| Zr74 | 3.81 | 0.09 −1.97 3.25 | 0.11 | 0.04 |
| F41 | 4.20 | 3.56 −0.23 2.23 | 0.05 | 0.00 |
| Po122 | 6.56 | −5.87 −2.83 0.81 | 0.12 | 0.12 |

These pairs are much closer than any of their kind in the perfect crystal: Po–Po at 2.95 Å.

VASP's levels round the last filled one were these, in eV.

```
 spin component 1
 k-point     1 :       0.2300    0.2700    0.2920
  band No.  band energies     occupation
    614       3.7843      1.00000
    615       3.8742      1.00000
    616       3.9869      1.00000
    617       4.0292      1.00000
    618       4.1001      1.00000
    619       4.1249      1.00000
    620       5.1309      0.00000
    621       5.1759      0.00000
    622       5.2308      0.00000
    623       5.3507      0.00000
    624       5.3796      0.00000
    625       5.3919      0.00000
 spin component 2
 k-point     1 :       0.2300    0.2700    0.2920
  band No.  band energies     occupation
    613       3.6860      1.00000
    614       3.8016      1.00000
    615       3.9387      1.00000
    616       4.0028      1.00000
    617       4.0416      1.00000
    618       4.1145      1.00000
    619       4.5527      0.00000
    620       5.1364      0.00000
    621       5.1800      0.00000
    622       5.2353      0.00000
    623       5.3634      0.00000
    624       5.3877      0.00000
```

The mean potential at the atoms differs from the perfect cell's so that +0.094 eV is added to each, and the perfect cell's highest filled level, 4.241 eV, is taken away. The shares are from VASP's projections on the atoms.

| Spin | Band | Level (eV) | Filling | Atoms spanned | Largest shares |
|---|---|---|---|---|---|
| up | 619 | −0.02 | 1.00 | 26.4 | Po102 9%, Po122 8%, Po107 5% |
| up | 620 | 0.98 | 0.00 | 14.8 | Zr97 15%, Zr82 14%, Zr87 9% |
| down | 618 | −0.03 | 1.00 | 20.8 | Po112 8%, Po111 8%, Po107 8% |
| down | 619 | 0.41 | 0.00 | 8 | Po102 27%, Po122 18%, Zr93 9% |

VASP's potentials at the atoms were these, in eV.

```
       1 -81.1261       2 -80.8223       3 -81.2871       4 -81.6541       5 -81.4582
       6 -82.0648       7 -81.0998       8 -81.8473       9 -80.7181      10 -81.4137
      11 -81.8512      12 -81.5117      13 -81.0230      14 -81.7990      15 -81.3280
      16 -81.6352      17 -82.2318      18 -81.8436      19 -81.1902      20 -81.8572
      21 -80.8548      22 -81.7044      23 -81.0229      24 -81.8746      25 -81.0980
      26 -80.7639      27 -81.2103      28 -81.6137      29 -81.4738      30 -82.0345
      31 -81.1833      32 -81.6163      33 -80.7181      34 -81.7007      35 -81.6258
      36 -81.5466      37 -80.1142      38 -81.7217      39 -81.2234      40 -81.5707
      41 -82.3551      42 -81.6212      43 -80.6952      44 -80.2988      45 -80.8963
      46 -81.6164      47 -82.3939      48 -81.7129      49 -80.9405      50 -80.7826
      51 -81.2267      52 -81.5954      53 -81.5733      54 -81.8903      55 -80.9732
      56 -80.1965      57 -80.7212      58 -81.6568      59 -81.7819      60 -81.5263
      61 -81.0588      62 -81.9103      63 -81.2444      64 -81.2782      65 -82.4670
      66 -81.8242      67 -81.1800      68 -81.5954      69 -80.8718      70 -81.4217
      71 -82.3793      72 -81.8661      73 -85.4355      74 -87.1401      75 -87.8450
      76 -87.2189      77 -86.1916      78 -85.4237      79 -87.2738      80 -87.8035
      81 -87.2417      82 -85.4790      83 -87.3040      84 -87.7196      85 -87.1918
      86 -86.2799      87 -85.4758      88 -87.1398      89 -87.2014      90 -87.2033
      91 -86.5606      92 -85.3731      93 -87.3553      94 -87.6959      95 -87.1922
      96 -86.6324      97 -85.5526      98 -87.3412      99 -87.8026     100 -87.2286
     101 -86.5599     102-102.0336     103-102.4841     104-101.9362     105-102.1187
     106-101.5332     107-101.8577     108-101.8192     109-101.8152     110-101.7865
     111-101.9329     112-101.7471     113-102.1765     114-101.8537     115-101.8594
     116-102.4427     117-101.8339     118-102.0234     119-101.9292     120-101.7701
     121-102.1430     122-102.0770     123-102.0963     124-101.8395     125-101.8203
```

The point-charge model gives +0.094 eV for the images. Beyond 6.97 Å the 61 far atoms' potentials differ from the model's by +0.155 V, with a scatter of 0.045 V. So E_corr = 0.094 − (−1)(0.155) = +0.250 eV.

E_defect − E_perfect = −2645.6262 − (−2676.5942) = 30.968 eV.

With the second sampling of k the same atoms gave this.

```
   1 F= -.26456138E+04 E0= -.26456138E+04  d E =-.512229E-21  mag=     1.0000
```

There the difference is −2645.6138 − (−2676.5942) = 30.980 eV. The error bar is √(0.012² + 0.045² + 0.007²), which is rounded to 0.05 eV.

Against the pure elements, with E_F = 0, E_f = 30.968 + (0.250) + (−22.527) + (−1)(4.442) = 4.25 ± 0.05 eV. It becomes 4.25 + (−2.09) = 2.16 eV when F-rich and 4.25 + (−0.55) = 3.70 eV when F-poor.

Another start, from the atoms of charge 0, ended at nearly the same energy, in 325 min of wall time on 16 CPU cores.

```
1 F= -.26456224E+04 E0= -.26456224E+04  d E =-.270611E-13  mag=     1.0000
```

##### Charge −2

VASP printed this energy after each step of the relaxation, in eV, and then these last iterations.

```
   1 F= -.26386933E+04 E0= -.26386933E+04  d E =-.579015E-04  mag=    -0.0000
   1 F= -.26399169E+04 E0= -.26399167E+04  d E =-.263992E+04  mag=    -0.0000
   2 F= -.26404582E+04 E0= -.26404582E+04  d E =-.264046E+04  mag=     0.0000
   3 F= -.26408852E+04 E0= -.26408852E+04  d E =-.264089E+04  mag=    -0.0000
   4 F= -.26407870E+04 E0= -.26407870E+04  d E =-.264079E+04  mag=    -0.0000
   5 F= -.26411678E+04 E0= -.26411678E+04  d E =-.264117E+04  mag=    -0.0000
   6 F= -.26409855E+04 E0= -.26409855E+04  d E =-.264099E+04  mag=     0.0000
   7 F= -.26412757E+04 E0= -.26412757E+04  d E =-.264128E+04  mag=     0.0000
   8 F= -.26411541E+04 E0= -.26411541E+04  d E =-.264115E+04  mag=     0.0000
   9 F= -.26413147E+04 E0= -.26413147E+04  d E =-.264131E+04  mag=     0.0000
  10 F= -.26412451E+04 E0= -.26412451E+04  d E =-.264125E+04  mag=     0.0000
  11 F= -.26413367E+04 E0= -.26413367E+04  d E =-.264134E+04  mag=     0.0000
  12 F= -.26412574E+04 E0= -.26412574E+04  d E =-.264126E+04  mag=     0.0000
  13 F= -.26413480E+04 E0= -.26413480E+04  d E =-.264135E+04  mag=    -0.0000
  14 F= -.26413175E+04 E0= -.26413175E+04  d E =-.264132E+04  mag=     0.0000
  15 F= -.26413525E+04 E0= -.26413525E+04  d E =-.264135E+04  mag=     0.0000
  16 F= -.26413275E+04 E0= -.26413275E+04  d E =-.264133E+04  mag=     0.0000
  17 F= -.26413527E+04 E0= -.26413527E+04  d E =-.264135E+04  mag=     0.0000
  18 F= -.26413261E+04 E0= -.26413261E+04  d E =-.264133E+04  mag=     0.0000
  19 F= -.26413517E+04 E0= -.26413517E+04  d E =-.264135E+04  mag=    -0.0000
  20 F= -.26413325E+04 E0= -.26413325E+04  d E =-.264133E+04  mag=    -0.0000
   1 F= -.26413340E+04 E0= -.26413340E+04  d E =-.649569E-22  mag=     0.0000
   1 F= -.26413537E+04 E0= -.26413537E+04  d E =-.246148E-20  mag=    -0.0000

       N       E                     dE             d eps       ncg     rms          rms(c)
DAV:   1    -0.264135366389E+04   -0.26414E+04   -0.17711E-03  1464   0.668E-02    0.267E-02
DAV:   2    -0.264135367657E+04   -0.12679E-04   -0.21248E-04  1360   0.366E-02    0.280E-02
DAV:   3    -0.264135368454E+04   -0.79677E-05   -0.97776E-05  1360   0.256E-02
   1 F= -.26413537E+04 E0= -.26413537E+04  d E =-.246148E-20  mag=    -0.0000

  free  energy   TOTEN  =     -2641.35368454 eV
  energy  without entropy=    -2641.35368454  energy(sigma->0) =    -2641.35368454
```

It has 2 holes more than the nominal charges would give. It started from the perfect crystal's positions, with the bonds round one or two ions bent to hold the extra charge, slightly shaken. In 23 steps F fell by 2.66 eV, E0 ended at −2641.3537 eV, and the largest force ended at 0.080 eV/Å. The cell's moment is 0.00 μB. The relaxation and the second sampling of k took 179 min of wall time on 16 CPU cores.

Its atoms are F 1 to 72, Zr 73 to 101 and Po 102 to 125. These are the relaxed atoms nearest to the defect, and any others that moved far or hold much spin, with the moments that VASP found in their spheres.

| Atom | From the defect (Å) | Offset x, y, z (Å) | Moved (Å) | Moment (μB) |
|---|---|---|---|---|
| F44 | 1.99 | −1.80 0.84 0.12 | 0.19 | 0.00 |
| F56 | 2.01 | 1.89 0.64 0.23 | 0.06 | 0.00 |
| F23 | 2.17 | 0.30 −0.16 2.14 | 0.08 | 0.00 |
| Po103 | 2.29 | 0.01 −0.77 −2.15 | 0.83 | 0.00 |
| F37 | 2.72 | −0.13 2.25 1.52 | 0.33 | 0.00 |
| Po116 | 2.95 | 0.03 2.18 −1.99 | 0.09 | 0.00 |
| Po102 | 3.31 | −2.06 −2.46 0.78 | 0.14 | 0.00 |
| F35 | 3.48 | −1.98 0.59 2.80 | 0.06 | 0.00 |
| Zr77 | 3.57 | −3.57 0.15 0.08 | 0.32 | 0.00 |
| Po106 | 3.60 | 2.02 −2.83 0.92 | 0.16 | 0.00 |
| Zr89 | 3.67 | −0.15 1.59 3.30 | 0.09 | 0.00 |
| Zr74 | 3.69 | 0.00 −1.94 3.15 | 0.18 | 0.00 |
| Zr86 | 3.70 | 3.70 0.05 0.06 | 0.18 | 0.00 |
| F41 | 4.19 | 3.55 −0.24 2.22 | 0.04 | 0.00 |

These pairs are much closer than any of their kind in the perfect crystal: Po–Po at 2.95 Å.

VASP's levels round the last filled one were these, in eV. The second spin's were the same.

```
 spin component 1
 k-point     1 :       0.2300    0.2700    0.2920
  band No.  band energies     occupation
    614       3.8024      1.00000
    615       3.9045      1.00000
    616       4.0078      1.00000
    617       4.0398      1.00000
    618       4.1262      1.00000
    619       4.1575      1.00000
    620       5.1158      0.00000
    621       5.1519      0.00000
    622       5.2350      0.00000
    623       5.3705      0.00000
    624       5.3934      0.00000
    625       5.4178      0.00000
```

The mean potential at the atoms differs from the perfect cell's so that +0.077 eV is added to each, and the perfect cell's highest filled level, 4.241 eV, is taken away. The shares are from VASP's projections on the atoms.

| Band | Level (eV) | Filling | Atoms spanned | Largest shares |
|---|---|---|---|---|
| 619 | −0.01 | 1.00 | 20.5 | Po102 13%, Po122 10%, Po106 6% |
| 620 | 0.95 | 0.00 | 14.5 | Zr82 15%, Zr97 14%, Zr87 11% |

VASP's potentials at the atoms were these, in eV.

```
       1 -81.1800       2 -80.8132       3 -81.2995       4 -81.7066       5 -81.2381
       6 -82.0714       7 -81.1439       8 -81.8261       9 -80.7623      10 -81.4004
      11 -81.8605      12 -81.4154      13 -81.0022      14 -81.4667      15 -81.3383
      16 -81.6381      17 -82.2403      18 -81.8641      19 -81.0848      20 -81.8014
      21 -80.9042      22 -81.6994      23 -80.9434      24 -81.6648      25 -81.1017
      26 -80.8125      27 -81.2632      28 -81.6400      29 -81.5240      30 -82.0487
      31 -81.1071      32 -81.5258      33 -80.7651      34 -81.6963      35 -81.6154
      36 -81.5547      37 -80.0974      38 -81.6863      39 -81.2697      40 -81.5734
      41 -82.3456      42 -81.6530      43 -80.7164      44 -80.2995      45 -80.9389
      46 -81.6118      47 -82.4169      48 -81.4854      49 -80.8998      50 -80.8268
      51 -81.2662      52 -81.5753      53 -81.5799      54 -81.9174      55 -80.9481
      56 -80.1849      57 -80.7710      58 -81.6097      59 -81.7926      60 -81.5088
      61 -81.0634      62 -81.7915      63 -81.2882      64 -81.3060      65 -82.4725
      66 -81.8597      67 -81.2112      68 -81.6010      69 -80.9147      70 -81.4592
      71 -82.3699      72 -81.8422      73 -85.4472      74 -86.9005      75 -87.8645
      76 -87.2336      77 -86.2247      78 -85.4571      79 -87.0182      80 -87.7867
      81 -87.2524      82 -85.5048      83 -87.2892      84 -87.7189      85 -87.2276
      86 -86.2521      87 -85.4821      88 -87.0422      89 -87.1850      90 -87.2301
      91 -86.5480      92 -85.4066      93 -87.1339      94 -87.6760      95 -87.2214
      96 -86.6113      97 -85.5718      98 -87.2997      99 -87.8199     100 -87.2676
     101 -86.5624     102-101.4544     103-102.4950     104-101.9527     105-102.1532
     106-101.4277     107-101.8448     108-101.8380     109-101.8573     110-101.7903
     111-101.9510     112-101.7529     113-102.2325     114-101.8558     115-101.8831
     116-102.4809     117-101.8749     118-101.9345     119-101.9433     120-101.7823
     121-102.1939     122-101.6346     123-102.1308     124-101.8448     125-101.8585
```

The point-charge model gives +0.378 eV for the images. Beyond 6.97 Å the 63 far atoms' potentials differ from the model's by +0.130 V, with a scatter of 0.074 V. So E_corr = 0.378 − (−2)(0.130) = +0.638 eV.

E_defect − E_perfect = −2641.3537 − (−2676.5942) = 35.241 eV.

With the second sampling of k the same atoms gave this.

```
   1 F= -.26413344E+04 E0= -.26413344E+04  d E =-.474070E-43  mag=     0.0000
```

There the difference is −2641.3344 − (−2676.5942) = 35.260 eV. The error bar is √(0.019² + 0.148² + 0.006²), which is rounded to 0.15 eV.

Against the pure elements, with E_F = 0, E_f = 35.241 + (0.638) + (−22.527) + (−2)(4.442) = 4.47 ± 0.15 eV. It becomes 4.47 + (−2.09) = 2.38 eV when F-rich and 4.47 + (−0.55) = 3.91 eV when F-poor.

##### Charge −3

VASP printed this energy after each step of the relaxation, in eV, and then these last iterations.

```
   1 F= -.26340298E+04 E0= -.26340298E+04  d E =-.243242E-17  mag=     1.0000
   1 F= -.26354095E+04 E0= -.26354095E+04  d E =-.263541E+04  mag=     1.0000
   2 F= -.26355012E+04 E0= -.26355012E+04  d E =-.263550E+04  mag=     1.0000
   3 F= -.26360074E+04 E0= -.26360074E+04  d E =-.263601E+04  mag=     1.0000
   4 F= -.26358414E+04 E0= -.26358414E+04  d E =-.263584E+04  mag=     1.0000
   5 F= -.26362627E+04 E0= -.26362627E+04  d E =-.263626E+04  mag=     1.0000
   6 F= -.26358269E+04 E0= -.26358269E+04  d E =-.263583E+04  mag=     1.0000
   7 F= -.26363305E+04 E0= -.26363305E+04  d E =-.263633E+04  mag=     1.0000
   8 F= -.26362429E+04 E0= -.26362429E+04  d E =-.263624E+04  mag=     1.0000
   9 F= -.26363495E+04 E0= -.26363495E+04  d E =-.263635E+04  mag=     1.0000
  10 F= -.26363190E+04 E0= -.26363190E+04  d E =-.263632E+04  mag=     1.0000
  11 F= -.26363682E+04 E0= -.26363682E+04  d E =-.263637E+04  mag=     1.0000
  12 F= -.26363381E+04 E0= -.26363381E+04  d E =-.263634E+04  mag=     1.0000
  13 F= -.26363739E+04 E0= -.26363739E+04  d E =-.263637E+04  mag=     1.0000
  14 F= -.26363591E+04 E0= -.26363591E+04  d E =-.263636E+04  mag=     1.0000
  15 F= -.26363602E+04 E0= -.26363602E+04  d E =-.263636E+04  mag=     1.0000
  16 F= -.26363386E+04 E0= -.26363386E+04  d E =-.263634E+04  mag=     1.0000
  17 F= -.26363721E+04 E0= -.26363721E+04  d E =-.263637E+04  mag=     1.0000
  18 F= -.26363568E+04 E0= -.26363568E+04  d E =-.263636E+04  mag=     1.0000
   1 F= -.26363582E+04 E0= -.26363582E+04  d E =-.385462E-13  mag=     1.0000
   1 F= -.26363749E+04 E0= -.26363749E+04  d E =-.450503E-16  mag=     1.0000

       N       E                     dE             d eps       ncg     rms          rms(c)
DAV:   1    -0.263637484368E+04   -0.26364E+04   -0.75960E-04  1360   0.538E-02    0.142E-02
DAV:   2    -0.263637486236E+04   -0.18680E-04   -0.16279E-04  1360   0.356E-02    0.152E-02
DAV:   3    -0.263637487491E+04   -0.12543E-04   -0.80227E-05  1312   0.226E-02
   1 F= -.26363749E+04 E0= -.26363749E+04  d E =-.450503E-16  mag=     1.0000

  free  energy   TOTEN  =     -2636.37487491 eV
  energy  without entropy=    -2636.37487491  energy(sigma->0) =    -2636.37487491
```

It has 1 hole more than the nominal charges would give. It started from the perfect crystal's positions, with the bonds round one or two ions bent to hold the extra charge, slightly shaken. In 21 steps F fell by 2.35 eV, E0 ended at −2636.3749 eV, and the largest force ended at 0.096 eV/Å. The cell's moment is 1.00 μB. The relaxation and the second sampling of k took 160 min of wall time on 16 CPU cores.

Its atoms are F 1 to 72, Zr 73 to 101 and Po 102 to 125. These are the relaxed atoms nearest to the defect, and any others that moved far or hold much spin, with the moments that VASP found in their spheres.

| Atom | From the defect (Å) | Offset x, y, z (Å) | Moved (Å) | Moment (μB) |
|---|---|---|---|---|
| F44 | 1.96 | −1.77 0.83 0.09 | 0.21 | 0.00 |
| F56 | 1.97 | 1.85 0.63 0.20 | 0.11 | 0.00 |
| F23 | 2.19 | 0.31 −0.16 2.16 | 0.07 | 0.00 |
| Po103 | 2.67 | −0.01 −1.15 −2.40 | 0.37 | 0.21 |
| F37 | 2.71 | −0.13 2.24 1.52 | 0.31 | 0.00 |
| Po116 | 3.14 | 0.00 2.31 −2.12 | 0.13 | 0.21 |
| Po102 | 3.29 | −2.05 −2.45 0.80 | 0.13 | 0.00 |
| F35 | 3.49 | −1.98 0.60 2.81 | 0.05 | 0.00 |
| Zr77 | 3.55 | −3.55 0.16 0.08 | 0.34 | 0.00 |
| Po106 | 3.59 | 2.02 −2.82 0.94 | 0.17 | 0.00 |
| Zr86 | 3.65 | 3.65 0.05 0.05 | 0.22 | 0.01 |
| Zr89 | 3.67 | −0.14 1.59 3.30 | 0.09 | 0.00 |
| Zr74 | 3.71 | 0.00 −1.93 3.17 | 0.16 | 0.00 |
| F41 | 4.18 | 3.54 −0.23 2.22 | 0.03 | 0.00 |

VASP's levels round the last filled one were these, in eV.

```
 spin component 1
 k-point     1 :       0.2300    0.2700    0.2920
  band No.  band energies     occupation
    615       3.9140      1.00000
    616       3.9955      1.00000
    617       4.0192      1.00000
    618       4.1175      1.00000
    619       4.1558      1.00000
    620       4.5556      1.00000
    621       5.1509      0.00000
    622       5.1969      0.00000
    623       5.2291      0.00000
    624       5.3500      0.00000
    625       5.3966      0.00000
    626       5.4053      0.00000
 spin component 2
 k-point     1 :       0.2300    0.2700    0.2920
  band No.  band energies     occupation
    614       3.8811      1.00000
    615       3.9346      1.00000
    616       4.0114      1.00000
    617       4.0296      1.00000
    618       4.1338      1.00000
    619       4.1740      1.00000
    620       5.1295      0.00000
    621       5.1621      0.00000
    622       5.2213      0.00000
    623       5.3091      0.00000
    624       5.3544      0.00000
    625       5.3962      0.00000
```

The mean potential at the atoms differs from the perfect cell's so that +0.080 eV is added to each, and the perfect cell's highest filled level, 4.241 eV, is taken away. The shares are from VASP's projections on the atoms.

| Spin | Band | Level (eV) | Filling | Atoms spanned | Largest shares |
|---|---|---|---|---|---|
| up | 620 | 0.40 | 1.00 | 5.5 | Po116 29%, Po103 29%, Po123 5% |
| up | 621 | 0.99 | 0.00 | 13.5 | Zr97 18%, Zr82 16%, Zr92 6% |
| down | 619 | 0.01 | 1.00 | 25.4 | Po102 10%, Po103 7%, Po122 6% |
| down | 620 | 0.97 | 0.00 | 14.1 | Zr73 13%, Zr78 13%, Po103 10% |

VASP's potentials at the atoms were these, in eV.

```
       1 -81.2222       2 -80.7906       3 -81.1883       4 -81.7448       5 -81.2605
       6 -82.1324       7 -81.1827       8 -81.8320       9 -80.7149      10 -81.4373
      11 -81.9298      12 -81.4241      13 -81.0463      14 -81.5017      15 -81.2200
      16 -81.6836      17 -82.2865      18 -81.9145      19 -81.1490      20 -81.8043
      21 -80.9077      22 -81.7261      23 -80.9888      24 -81.6995      25 -81.1567
      26 -80.8145      27 -81.2708      28 -81.6773      29 -81.5595      30 -82.1169
      31 -81.1557      32 -81.4894      33 -80.7871      34 -81.7534      35 -81.6861
      36 -81.5794      37 -80.1191      38 -81.7082      39 -81.2638      40 -81.6094
      41 -82.3750      42 -81.7219      43 -80.7353      44 -80.2334      45 -80.9594
      46 -81.6676      47 -82.4674      48 -81.5207      49 -80.9435      50 -80.8393
      51 -81.2528      52 -81.6063      53 -81.5902      54 -81.9936      55 -81.0062
      56 -80.1373      57 -80.7851      58 -81.6663      59 -81.8651      60 -81.5399
      61 -81.1171      62 -81.8281      63 -81.2956      64 -81.3418      65 -82.5030
      66 -81.9145      67 -81.2467      68 -81.5701      69 -80.9224      70 -81.5036
      71 -82.4280      72 -81.8758      73 -85.2689      74 -86.9200      75 -87.9073
      76 -87.1810      77 -86.2070      78 -85.2877      79 -87.0416      80 -87.8394
      81 -87.1943      82 -85.5059      83 -87.3006      84 -87.7735      85 -87.2455
      86 -86.2302      87 -85.4543      88 -87.0691      89 -87.2170      90 -87.2161
      91 -86.5612      92 -85.3876      93 -87.1753      94 -87.7190      95 -87.2042
      96 -86.5765      97 -85.5661      98 -87.3212      99 -87.8602     100 -87.2798
     101 -86.5667     102-101.4695     103-101.7550     104-101.9648     105-102.1736
     106-101.4677     107-101.8224     108-101.8681     109-101.8446     110-101.8155
     111-101.9688     112-101.7171     113-102.2435     114-101.8780     115-101.8737
     116-101.7826     117-101.8441     118-101.9627     119-101.9674     120-101.7607
     121-102.2220     122-101.6857     123-102.1189     124-101.8790     125-101.8939
```

The point-charge model gives +0.850 eV for the images. Beyond 6.97 Å the 62 far atoms' potentials differ from the model's by +0.121 V, with a scatter of 0.074 V. So E_corr = 0.850 − (−3)(0.121) = +1.213 eV.

E_defect − E_perfect = −2636.3749 − (−2676.5942) = 40.219 eV.

With the second sampling of k the same atoms gave this.

```
   1 F= -.26363668E+04 E0= -.26363668E+04  d E =-.444030E-26  mag=     1.0000
```

There the difference is −2636.3668 − (−2676.5942) = 40.227 eV. The error bar is √(0.008² + 0.223² + 0.006²), which is rounded to 0.23 eV.

Against the pure elements, with E_F = 0, E_f = 40.219 + (1.213) + (−22.527) + (−3)(4.442) = 5.58 ± 0.23 eV. It becomes 5.58 + (−2.09) = 3.49 eV when F-rich and 5.58 + (−0.55) = 5.02 eV when F-poor.

##### Charge −4

VASP printed this energy after each step of the relaxation, in eV, and then these last iterations.

```
   1 F= -.26293053E+04 E0= -.26293053E+04  d E =-.436728E-04
   1 F= -.26305029E+04 E0= -.26305029E+04  d E =-.263050E+04
   2 F= -.26308216E+04 E0= -.26308216E+04  d E =-.263082E+04
   3 F= -.26311519E+04 E0= -.26311519E+04  d E =-.263115E+04
   4 F= -.26310879E+04 E0= -.26310879E+04  d E =-.263109E+04
   5 F= -.26313702E+04 E0= -.26313702E+04  d E =-.263137E+04
   6 F= -.26313021E+04 E0= -.26313021E+04  d E =-.263130E+04
   7 F= -.26314598E+04 E0= -.26314598E+04  d E =-.263146E+04
   8 F= -.26313408E+04 E0= -.26313408E+04  d E =-.263134E+04
   9 F= -.26314920E+04 E0= -.26314920E+04  d E =-.263149E+04
  10 F= -.26314702E+04 E0= -.26314702E+04  d E =-.263147E+04
  11 F= -.26315042E+04 E0= -.26315042E+04  d E =-.263150E+04
  12 F= -.26314940E+04 E0= -.26314940E+04  d E =-.263149E+04
  13 F= -.26315072E+04 E0= -.26315072E+04  d E =-.263151E+04
  14 F= -.26314979E+04 E0= -.26314979E+04  d E =-.263150E+04
  15 F= -.26315092E+04 E0= -.26315092E+04  d E =-.263151E+04
  16 F= -.26315002E+04 E0= -.26315002E+04  d E =-.263150E+04
  17 F= -.26315107E+04 E0= -.26315107E+04  d E =-.263151E+04
  18 F= -.26315030E+04 E0= -.26315030E+04  d E =-.263150E+04
  19 F= -.26315115E+04 E0= -.26315115E+04  d E =-.263151E+04
  20 F= -.26315058E+04 E0= -.26315058E+04  d E =-.263151E+04
   1 F= -.26315058E+04 E0= -.26315058E+04  d E =-.158964E-23

       N       E                     dE             d eps       ncg     rms          rms(c)
DAV:   1    -0.263150588089E+04   -0.26315E+04   -0.68554E-04   768   0.679E-02    0.459E-02
DAV:   2    -0.263150580139E+04    0.79503E-04   -0.54176E-04   784   0.522E-02    0.284E-02
DAV:   3    -0.263150581591E+04   -0.14522E-04   -0.47980E-05   680   0.172E-02    0.131E-02
DAV:   4    -0.263150581656E+04   -0.64945E-06   -0.23421E-05   680   0.155E-02
   1 F= -.26315058E+04 E0= -.26315058E+04  d E =-.158964E-23

  free  energy   TOTEN  =     -2631.50581656 eV
  energy  without entropy=    -2631.50581656  energy(sigma->0) =    -2631.50581656
```

At this charge every ion could keep its nominal one. It started from the perfect crystal's positions, slightly shaken. In 22 steps F fell by 2.20 eV, E0 ended at −2631.5058 eV, and the largest force ended at 0.146 eV/Å. Its electrons are even in number, and this run had no unpaired spins. The relaxation and the second sampling of k took 90 min of wall time on 16 CPU cores.

Its atoms are F 1 to 72, Zr 73 to 101 and Po 102 to 125. These are the relaxed atoms nearest to the defect, and any others that moved far.

| Atom | From the defect (Å) | Offset x, y, z (Å) | Moved (Å) |
|---|---|---|---|
| F44 | 1.93 | −1.73 0.85 0.05 | 0.27 |
| F56 | 1.94 | 1.83 0.62 0.20 | 0.13 |
| F23 | 2.21 | 0.31 −0.16 2.18 | 0.07 |
| F37 | 2.73 | −0.13 2.24 1.55 | 0.32 |
| Po103 | 2.99 | −0.01 −1.38 −2.64 | 0.13 |
| Po102 | 3.28 | −2.03 −2.44 0.81 | 0.12 |
| F35 | 3.48 | −1.97 0.60 2.81 | 0.05 |
| Po116 | 3.48 | 0.00 2.55 −2.37 | 0.47 |
| Zr77 | 3.51 | −3.51 0.19 0.07 | 0.38 |
| Po106 | 3.59 | 2.00 −2.83 0.95 | 0.17 |
| Zr86 | 3.62 | 3.62 0.05 0.04 | 0.25 |
| Zr89 | 3.69 | −0.14 1.59 3.33 | 0.07 |
| Zr74 | 3.72 | 0.00 −1.94 3.18 | 0.15 |
| Zr73 | 4.12 | 1.84 0.65 −3.63 | 0.12 |

VASP's levels round the last filled one were these, in eV.

```
 k-point     1 :       0.2300    0.2700    0.2920
  band No.  band energies     occupation
    615       3.9779      2.00000
    616       4.0375      2.00000
    617       4.0683      2.00000
    618       4.1401      2.00000
    619       4.1946      2.00000
    620       4.6596      2.00000
    621       5.1657      0.00000
    622       5.1960      0.00000
    623       5.2724      0.00000
    624       5.3126      0.00000
    625       5.3655      0.00000
    626       5.4040      0.00000
```

The mean potential at the atoms differs from the perfect cell's so that +0.085 eV is added to each, and the perfect cell's highest filled level, 4.241 eV, is taken away. The shares are from VASP's projections on the atoms.

| Band | Level (eV) | Filling | Atoms spanned | Largest shares |
|---|---|---|---|---|
| 620 | 0.50 | 1.00 | 6.1 | Po116 28%, Po103 28%, Zr78 5% |
| 621 | 1.01 | 0.00 | 12.7 | Zr97 19%, Zr82 17%, Zr90 5% |

VASP's potentials at the atoms were these, in eV.

```
       1 -81.2913       2 -80.7816       3 -81.0858       4 -81.7921       5 -81.2993
       6 -82.1997       7 -81.2452       8 -81.8612       9 -80.6294      10 -81.4832
      11 -81.9991      12 -81.4406      13 -81.0886      14 -81.5279      15 -81.1018
      16 -81.7248      17 -82.2825      18 -81.9720      19 -81.1924      20 -81.8149
      21 -80.8985      22 -81.7491      23 -81.0418      24 -81.7064      25 -81.2262
      26 -80.8241      27 -81.2857      28 -81.7003      29 -81.5971      30 -82.1844
      31 -81.2131      32 -81.4655      33 -80.8071      34 -81.8200      35 -81.7375
      36 -81.6067      37 -80.1635      38 -81.7420      39 -81.2516      40 -81.6175
      41 -82.3994      42 -81.8021      43 -80.7847      44 -80.1875      45 -80.9710
      46 -81.7214      47 -82.5173      48 -81.5543      49 -80.9705      50 -80.8425
      51 -81.2327      52 -81.6033      53 -81.6223      54 -82.0705      55 -81.0601
      56 -80.1551      57 -80.8027      58 -81.6977      59 -81.9326      60 -81.5690
      61 -81.1768      62 -81.8554      63 -81.3148      64 -81.3787      65 -82.5456
      66 -81.9683      67 -81.3008      68 -81.5484      69 -80.9184      70 -81.5582
      71 -82.4688      72 -81.9094      73 -85.0961      74 -86.9482      75 -87.9576
      76 -87.0845      77 -86.1816      78 -85.1130      79 -87.0411      80 -87.8920
      81 -87.0892      82 -85.5118      83 -87.3129      84 -87.8368      85 -87.2620
      86 -86.1836      87 -85.4253      88 -87.1143      89 -87.2655      90 -87.1937
      91 -86.5865      92 -85.3496      93 -87.1853      94 -87.7590      95 -87.1782
      96 -86.5388      97 -85.5771      98 -87.3331      99 -87.9079     100 -87.2907
     101 -86.5951     102-101.5003     103-101.1762     104-101.9523     105-102.1292
     106-101.5238     107-101.7931     108-101.8984     109-101.7964     110-101.8435
     111-101.9844     112-101.6822     113-102.2728     114-101.9077     115-101.8456
     116-101.2522     117-101.8030     118-101.9886     119-101.9796     120-101.7254
     121-102.2378     122-101.7230     123-102.0999     124-101.9109     125-101.9237
```

The point-charge model gives +1.512 eV for the images. Beyond 6.97 Å the 63 far atoms' potentials differ from the model's by +0.105 V, with a scatter of 0.096 V. So E_corr = 1.512 − (−4)(0.105) = +1.934 eV.

E_defect − E_perfect = −2631.5058 − (−2676.5942) = 45.088 eV.

With the second sampling of k the same atoms gave this.

```
   1 F= -.26315110E+04 E0= -.26315110E+04  d E =-.412728E-58
```

There the difference is −2631.5111 − (−2676.5942) = 45.083 eV. The error bar is √(0.005² + 0.384² + 0.012²), which is rounded to 0.39 eV.

Against the pure elements, with E_F = 0, E_f = 45.088 + (1.934) + (−22.527) + (−4)(4.442) = 6.73 ± 0.39 eV. It becomes 6.73 + (−2.09) = 4.64 eV when F-rich and 6.73 + (−0.55) = 6.17 eV when F-poor.

##### Its transition levels

Its lowest states cross where E_F = (4.47 − (3.81))/2 = 0.33 eV, from 0 to −2.

#### The Zr interstitial, from void 8

##### Charge +4

VASP printed this energy after each step of the relaxation, in eV, and then these last iterations.

```
   1 F= -.27175830E+04 E0= -.27175830E+04  d E =-.779161E-14
   1 F= -.27174104E+04 E0= -.27174104E+04  d E =-.271741E+04
   2 F= -.27181318E+04 E0= -.27181318E+04  d E =-.271813E+04
   3 F= -.27183741E+04 E0= -.27183741E+04  d E =-.271837E+04
   4 F= -.27182241E+04 E0= -.27182241E+04  d E =-.271822E+04
   5 F= -.27185194E+04 E0= -.27185194E+04  d E =-.271852E+04
   6 F= -.27183914E+04 E0= -.27183914E+04  d E =-.271839E+04
   7 F= -.27185821E+04 E0= -.27185821E+04  d E =-.271858E+04
   8 F= -.27185415E+04 E0= -.27185415E+04  d E =-.271854E+04
   9 F= -.27186187E+04 E0= -.27186187E+04  d E =-.271862E+04
  10 F= -.27185787E+04 E0= -.27185787E+04  d E =-.271858E+04
  11 F= -.27186321E+04 E0= -.27186321E+04  d E =-.271863E+04
  12 F= -.27186217E+04 E0= -.27186217E+04  d E =-.271862E+04
  13 F= -.27186355E+04 E0= -.27186355E+04  d E =-.271864E+04
  14 F= -.27186263E+04 E0= -.27186263E+04  d E =-.271863E+04
  15 F= -.27186386E+04 E0= -.27186386E+04  d E =-.271864E+04
  16 F= -.27186277E+04 E0= -.27186277E+04  d E =-.271863E+04
  17 F= -.27186408E+04 E0= -.27186408E+04  d E =-.271864E+04
  18 F= -.27186312E+04 E0= -.27186312E+04  d E =-.271863E+04
  19 F= -.27186417E+04 E0= -.27186417E+04  d E =-.271864E+04
  20 F= -.27186382E+04 E0= -.27186382E+04  d E =-.271864E+04
  21 F= -.27186421E+04 E0= -.27186421E+04  d E =-.271864E+04
  22 F= -.27186379E+04 E0= -.27186379E+04  d E =-.271864E+04
   1 F= -.27186378E+04 E0= -.27186378E+04  d E =-.119436E-35

       N       E                     dE             d eps       ncg     rms          rms(c)
DAV:   1    -0.271863805239E+04   -0.27186E+04   -0.20908E-03   824   0.124E-01    0.810E-02
DAV:   2    -0.271863785137E+04    0.20102E-03   -0.16896E-03   840   0.821E-02    0.463E-02
DAV:   3    -0.271863782597E+04    0.25408E-04   -0.86407E-05   688   0.297E-02    0.218E-02
DAV:   4    -0.271863781667E+04    0.92913E-05   -0.58757E-05   688   0.296E-02
   1 F= -.27186378E+04 E0= -.27186378E+04  d E =-.119436E-35

  free  energy   TOTEN  =     -2718.63781667 eV
  energy  without entropy=    -2718.63781667  energy(sigma->0) =    -2718.63781667
```

At this charge every ion could keep its nominal one. It started from PET-MAD's structure, slightly shaken. In 24 steps F fell by 1.05 eV, E0 ended at −2718.6378 eV, and the largest force ended at 0.082 eV/Å. Its electrons are even in number, and this run had no unpaired spins. The relaxation and the second sampling of k took 74 min of wall time on 16 CPU cores.

Its atoms are F 1 to 72, Zr 73 to 103 and Po 104 to 127. These are the relaxed atoms nearest to the defect, and any others that moved far.

| Atom | From the defect (Å) | Offset x, y, z (Å) | Moved (Å) |
|---|---|---|---|
| Zr103 (the defect's) | 0.00 | 0.00 0.00 0.00 |  |
| F3 | 2.16 | 0.38 1.30 −1.68 | 1.19 |
| Po105 | 2.99 | −1.73 2.18 1.09 | 0.16 |
| Po110 | 3.02 | 2.06 −1.61 1.51 | 0.40 |
| Po127 | 3.05 | −1.58 −1.83 −1.85 | 0.73 |
| Po106 | 3.06 | −1.81 −1.69 1.79 | 0.28 |
| Po117 | 3.20 | 2.01 2.21 1.15 | 0.19 |
| Zr98 | 3.54 | 0.10 −3.54 0.13 | 0.08 |
| F2 | 3.67 | −1.85 1.82 −2.59 | 0.12 |
| Po123 | 3.93 | 2.13 −2.45 −2.21 | 0.15 |
| Zr76 | 4.27 | −0.02 2.75 −3.27 | 0.21 |
| Zr73 | 4.43 | 0.15 4.42 0.24 | 0.31 |
| Po108 | 4.63 | 0.14 0.82 4.55 | 0.04 |
| F21 | 4.67 | 2.14 2.27 −3.47 | 0.13 |
| Zr83 | 4.95 | −3.71 −3.27 0.05 | 0.34 |
| F63 | 5.22 | −0.13 −5.01 −1.45 | 0.31 |
| F27 | 6.14 | −3.45 −4.85 −1.49 | 0.46 |
| F45 | 6.37 | −1.79 −5.03 −3.48 | 0.34 |

VASP's levels round the last filled one were these, in eV.

```
 k-point     1 :       0.2300    0.2700    0.2920
  band No.  band energies     occupation
    623       4.0368      2.00000
    624       4.0790      2.00000
    625       4.1352      2.00000
    626       4.2137      2.00000
    627       4.2505      2.00000
    628       4.3601      2.00000
    629       4.9488      0.00000
    630       5.1651      0.00000
    631       5.3911      0.00000
    632       5.5232      0.00000
    633       5.5593      0.00000
    634       5.6085      0.00000
```

The mean potential at the atoms differs from the perfect cell's so that −0.110 eV is added to each, and the perfect cell's highest filled level, 4.241 eV, is taken away. The shares are from VASP's projections on the atoms.

| Band | Level (eV) | Filling | Atoms spanned | Largest shares |
|---|---|---|---|---|
| 628 | 0.01 | 1.00 | 15.9 | Po113 12%, Po126 11%, Po114 10% |
| 629 | 0.60 | 0.00 | 5.2 | Zr103 35%, Zr98 25%, Zr83 7% |
| 630 | 0.81 | 0.00 | 3.8 | Zr103 49%, Zr98 9%, Zr93 5% |

VASP's potentials at the atoms were these, in eV.

```
       1 -80.8010       2 -80.5276       3 -81.0925       4 -81.3171       5 -80.9845
       6 -81.5862       7 -80.8268       8 -81.6225       9 -80.3164      10 -81.3422
      11 -81.3884      12 -81.0884      13 -80.7774      14 -81.4949      15 -80.8775
      16 -81.1670      17 -82.0530      18 -81.5120      19 -80.8058      20 -81.8203
      21 -80.5156      22 -81.3137      23 -82.0630      24 -81.5164      25 -80.6928
      26 -80.7164      27 -81.1992      28 -81.4694      29 -81.2181      30 -81.6515
      31 -80.7998      32 -81.6761      33 -80.5827      34 -81.3564      35 -81.4377
      36 -81.1800      37 -80.7760      38 -81.4878      39 -80.9385      40 -81.3028
      41 -82.1228      42 -81.4752      43 -80.7660      44 -81.5667      45 -80.6887
      46 -81.3520      47 -81.9892      48 -81.5396      49 -80.7371      50 -80.6050
      51 -80.9656      52 -81.2869      53 -81.2146      54 -81.6479      55 -80.7496
      56 -81.6408      57 -80.4911      58 -81.3221      59 -81.3914      60 -81.3077
      61 -80.5792      62 -81.4352      63 -81.3335      64 -81.4845      65 -82.1832
      66 -81.4134      67 -80.7840      68 -81.5697      69 -80.6083      70 -81.3558
      71 -82.1776      72 -81.5335      73 -84.9981      74 -87.0616      75 -87.4420
      76 -87.0351      77 -86.1564      78 -85.2597      79 -87.0270      80 -87.4914
      81 -86.8595      82 -86.5119      83 -85.3216      84 -87.0071      85 -87.4363
      86 -87.1103      87 -86.4069      88 -85.3227      89 -87.0557      90 -87.4800
      91 -87.0211      92 -86.2465      93 -85.3091      94 -87.0338      95 -87.4361
      96 -86.9092      97 -86.4379      98 -85.4146      99 -87.0313     100 -87.3757
     101 -87.1421     102 -86.5747     103 -86.3058     104-101.5455     105-102.1800
     106-101.9244     107-101.7692     108-101.4947     109-101.5973     110-101.9925
     111-101.4667     112-101.5473     113-101.5755     114-101.4641     115-101.7484
     116-101.4205     117-102.0350     118-101.4849     119-101.6375     120-101.7136
     121-101.7098     122-101.5042     123-101.8240     124-101.4698     125-101.7101
     126-101.4705     127-101.7484
```

The point-charge model gives +1.512 eV for the images. Beyond 6.97 Å the 61 far atoms' potentials differ from the model's by −0.020 V, with a scatter of 0.087 V. So E_corr = 1.512 − (+4)(−0.020) = +1.591 eV.

E_defect − E_perfect = −2718.6378 − (−2676.5942) = −42.044 eV.

With the second sampling of k the same atoms gave this.

```
   1 F= -.27186358E+04 E0= -.27186358E+04  d E =-.220869E-58
```

There the difference is −2718.6358 − (−2676.5942) = −42.042 eV. The error bar is √(0.002² + 0.348² + 0.010²), which is rounded to 0.35 eV.

Against the pure elements, with E_F = 0, E_f = −42.044 + (1.591) − (−22.527) + (+4)(4.442) = −0.16 ± 0.35 eV. It becomes −0.16 − (−2.09) = 1.93 eV when F-rich and −0.16 − (−0.55) = 0.40 eV when F-poor.

##### Charge +3

VASP printed this energy after each step of the relaxation, in eV, and then these last iterations.

```
   1 F= -.27131136E+04 E0= -.27131136E+04  d E =-.843839E-46  mag=     1.0000
   1 F= -.27128584E+04 E0= -.27128584E+04  d E =-.271286E+04  mag=     1.0000
   2 F= -.27136154E+04 E0= -.27136154E+04  d E =-.271362E+04  mag=     1.0000
   3 F= -.27137963E+04 E0= -.27137963E+04  d E =-.271380E+04  mag=     1.0000
   4 F= -.27136823E+04 E0= -.27136823E+04  d E =-.271368E+04  mag=     1.0000
   5 F= -.27139520E+04 E0= -.27139520E+04  d E =-.271395E+04  mag=     1.0000
   6 F= -.27138996E+04 E0= -.27138996E+04  d E =-.271390E+04  mag=     1.0000
   7 F= -.27140077E+04 E0= -.27140077E+04  d E =-.271401E+04  mag=     1.0000
   8 F= -.27138388E+04 E0= -.27138388E+04  d E =-.271384E+04  mag=     1.0000
   9 F= -.27140289E+04 E0= -.27140289E+04  d E =-.271403E+04  mag=     1.0000
  10 F= -.27139784E+04 E0= -.27139784E+04  d E =-.271398E+04  mag=     1.0000
  11 F= -.27140316E+04 E0= -.27140316E+04  d E =-.271403E+04  mag=     1.0000
  12 F= -.27139820E+04 E0= -.27139820E+04  d E =-.271398E+04  mag=     1.0000
  13 F= -.27140272E+04 E0= -.27140272E+04  d E =-.271403E+04  mag=     1.0000
  14 F= -.27139936E+04 E0= -.27139936E+04  d E =-.271399E+04  mag=     1.0000
  15 F= -.27140356E+04 E0= -.27140356E+04  d E =-.271404E+04  mag=     1.0000
  16 F= -.27140035E+04 E0= -.27140035E+04  d E =-.271400E+04  mag=     1.0000
  17 F= -.27140340E+04 E0= -.27140340E+04  d E =-.271403E+04  mag=     1.0000
  18 F= -.27140301E+04 E0= -.27140301E+04  d E =-.271403E+04  mag=     1.0000
   1 F= -.27140309E+04 E0= -.27140309E+04  d E =-.380861E-13  mag=     1.0000

       N       E                     dE             d eps       ncg     rms          rms(c)
DAV:   1    -0.271403092734E+04   -0.27140E+04   -0.13252E-04  1408   0.176E-02    0.827E-03
DAV:   2    -0.271403093583E+04   -0.84932E-05   -0.43087E-05  1360   0.151E-02    0.909E-03
DAV:   3    -0.271403093766E+04   -0.18294E-05   -0.27643E-05  1312   0.896E-03
   1 F= -.27140309E+04 E0= -.27140309E+04  d E =-.380861E-13  mag=     1.0000

  free  energy   TOTEN  =     -2714.03093766 eV
  energy  without entropy=    -2714.03093766  energy(sigma->0) =    -2714.03093766
```

It has 1 electron more than the nominal charges would give. It started from PET-MAD's structure, with the bonds round one or two ions bent to hold the extra charge, slightly shaken. In 20 steps F fell by 0.92 eV, E0 ended at −2714.0309 eV, and the largest force ended at 0.221 eV/Å. The cell's moment is 1.00 μB. The relaxation and the second sampling of k took 174 min of wall time on 16 CPU cores.

Its atoms are F 1 to 72, Zr 73 to 103 and Po 104 to 127. These are the relaxed atoms nearest to the defect, and any others that moved far or hold much spin, with the moments that VASP found in their spheres.

| Atom | From the defect (Å) | Offset x, y, z (Å) | Moved (Å) | Moment (μB) |
|---|---|---|---|---|
| Zr103 (the defect's) | 0.00 | 0.00 0.00 0.00 |  | 0.42 |
| F3 | 2.22 | 0.31 1.48 −1.62 | 1.25 | 0.00 |
| Po127 | 3.05 | −1.80 −1.67 −1.80 | 0.63 | −0.02 |
| Po106 | 3.08 | −1.90 −1.46 1.93 | 0.29 | −0.02 |
| Po110 | 3.09 | 2.06 −1.44 1.80 | 0.31 | −0.01 |
| Po105 | 3.17 | −1.81 2.32 1.19 | 0.11 | 0.00 |
| Zr98 | 3.20 | 0.04 −3.19 0.25 | 0.21 | 0.27 |
| Po117 | 3.29 | 1.91 2.36 1.28 | 0.14 | 0.00 |
| Po123 | 3.50 | 1.97 −2.09 −2.00 | 0.23 | −0.01 |
| F2 | 3.74 | −1.95 2.00 −2.47 | 0.15 | 0.00 |
| Zr76 | 4.30 | −0.10 2.93 −3.14 | 0.25 | 0.00 |
| Zr73 | 4.60 | 0.08 4.58 0.36 | 0.26 | 0.00 |
| F21 | 4.66 | 2.06 2.47 −3.37 | 0.15 | 0.00 |
| Po108 | 4.81 | 0.05 1.03 4.70 | 0.06 | 0.00 |
| F63 | 4.92 | −0.18 −4.74 −1.33 | 0.35 | 0.00 |
| F27 | 6.01 | −3.54 −4.66 −1.38 | 0.43 | 0.00 |
| F45 | 6.16 | −1.87 −4.81 −3.38 | 0.34 | 0.00 |

VASP's levels round the last filled one were these, in eV.

```
 spin component 1
 k-point     1 :       0.2300    0.2700    0.2920
  band No.  band energies     occupation
    624       4.0510      1.00000
    625       4.1084      1.00000
    626       4.2080      1.00000
    627       4.2579      1.00000
    628       4.3390      1.00000
    629       4.3834      1.00000
    630       5.1904      0.00000
    631       5.4017      0.00000
    632       5.4776      0.00000
    633       5.5438      0.00000
    634       5.5606      0.00000
    635       5.6417      0.00000
 spin component 2
 k-point     1 :       0.2300    0.2700    0.2920
  band No.  band energies     occupation
    623       4.0572      1.00000
    624       4.1148      1.00000
    625       4.1350      1.00000
    626       4.2215      1.00000
    627       4.2735      1.00000
    628       4.3645      1.00000
    629       5.2640      0.00000
    630       5.3405      0.00000
    631       5.4491      0.00000
    632       5.5595      0.00000
    633       5.5877      0.00000
    634       5.6198      0.00000
```

The mean potential at the atoms differs from the perfect cell's so that −0.119 eV is added to each, and the perfect cell's highest filled level, 4.241 eV, is taken away. The shares are from VASP's projections on the atoms.

| Spin | Band | Level (eV) | Filling | Atoms spanned | Largest shares |
|---|---|---|---|---|---|
| up | 629 | 0.02 | 1.00 | 22.6 | Zr103 9%, Zr98 9%, Po113 7% |
| up | 630 | 0.83 | 0.00 | 3.3 | Zr103 53%, Zr98 9%, Zr93 7% |
| down | 628 | 0.00 | 1.00 | 16.8 | Po113 12%, Po126 11%, Po114 9% |
| down | 629 | 0.90 | 0.00 | 8 | Zr98 23%, Zr103 22%, Zr83 9% |

VASP's potentials at the atoms were these, in eV.

```
       1 -80.7554       2 -80.5211       3 -80.9205       4 -81.3119       5 -80.9751
       6 -81.6144       7 -80.8120       8 -81.6153       9 -80.3348      10 -81.3489
      11 -81.3918      12 -81.1134      13 -80.6898      14 -81.5342      15 -80.8852
      16 -81.1995      17 -82.0825      18 -81.5005      19 -80.8111      20 -81.7394
      21 -80.4866      22 -81.3525      23 -82.0322      24 -81.5108      25 -80.6906
      26 -80.6961      27 -81.1984      28 -81.4966      29 -81.2429      30 -81.6560
      31 -80.8173      32 -81.6506      33 -80.5793      34 -81.3928      35 -81.4712
      36 -81.1948      37 -80.7427      38 -81.5145      39 -80.9000      40 -81.2482
      41 -82.1404      42 -81.4998      43 -80.7869      44 -81.5751      45 -80.7172
      46 -81.3633      47 -82.0221      48 -81.5724      49 -80.7579      50 -80.6370
      51 -80.9958      52 -81.3361      53 -81.1906      54 -81.7067      55 -80.7834
      56 -81.6562      57 -80.6179      58 -81.3366      59 -81.4488      60 -81.2722
      61 -80.5754      62 -81.4317      63 -81.1437      64 -81.4110      65 -82.1618
      66 -81.4568      67 -80.8039      68 -81.5767      69 -80.7029      70 -81.3546
      71 -82.0924      72 -81.5136      73 -84.9894      74 -87.0934      75 -87.4227
      76 -86.9981      77 -86.1359      78 -85.2591      79 -87.0490      80 -87.4521
      81 -86.8829      82 -86.4590      83 -85.2707      84 -87.0158      85 -87.4575
      86 -87.1179      87 -86.3956      88 -85.2991      89 -87.0837      90 -87.4916
      91 -86.9571      92 -86.2290      93 -85.2339      94 -86.9848      95 -87.4743
      96 -87.0700      97 -86.3643      98 -85.0718      99 -86.9890     100 -87.3934
     101 -87.1329     102 -86.4426     103 -85.9538     104-101.5610     105-102.0117
     106-101.8531     107-101.7951     108-101.5298     109-101.6178     110-101.8497
     111-101.4820     112-101.5733     113-101.5517     114-101.4956     115-101.7369
     116-101.4239     117-101.9800     118-101.4925     119-101.6536     120-101.6403
     121-101.5881     122-101.5196     123-101.9251     124-101.4615     125-101.6196
     126-101.4691     127-101.6291
```

The point-charge model gives +0.850 eV for the images. Beyond 6.97 Å the 57 far atoms' potentials differ from the model's by −0.052 V, with a scatter of 0.072 V. So E_corr = 0.850 − (+3)(−0.052) = +1.006 eV.

E_defect − E_perfect = −2714.0309 − (−2676.5942) = −37.437 eV.

With the second sampling of k the same atoms gave this.

```
   1 F= -.27140405E+04 E0= -.27140405E+04  d E =-.998090E-29  mag=     1.0000
```

There the difference is −2714.0405 − (−2676.5942) = −37.446 eV. The error bar is √(0.010² + 0.216² + 0.011²), which is rounded to 0.22 eV.

Against the pure elements, with E_F = 0, E_f = −37.437 + (1.006) − (−22.527) + (+3)(4.442) = −0.58 ± 0.22 eV. It becomes −0.58 − (−2.09) = 1.51 eV when F-rich and −0.58 − (−0.55) = −0.02 eV when F-poor.

##### Charge +2

VASP printed this energy after each step of the relaxation, in eV, and then these last iterations.

```
   1 F= -.27083086E+04 E0= -.27083086E+04  d E =-.279136E-20  mag=     2.0000
   1 F= -.27077229E+04 E0= -.27077229E+04  d E =-.270772E+04  mag=     2.0000
   2 F= -.27087089E+04 E0= -.27087089E+04  d E =-.270871E+04  mag=     2.0000
   3 F= -.27088557E+04 E0= -.27088557E+04  d E =-.270886E+04  mag=     2.0000
   4 F= -.27088208E+04 E0= -.27088208E+04  d E =-.270882E+04  mag=     2.0000
   5 F= -.27089690E+04 E0= -.27089690E+04  d E =-.270897E+04  mag=     2.0000
   6 F= -.27088335E+04 E0= -.27088335E+04  d E =-.270883E+04  mag=     2.0000
   7 F= -.27090050E+04 E0= -.27090050E+04  d E =-.270901E+04  mag=     2.0000
   8 F= -.27087795E+04 E0= -.27087795E+04  d E =-.270878E+04  mag=     2.0000
   9 F= -.27090235E+04 E0= -.27090235E+04  d E =-.270902E+04  mag=     2.0000
  10 F= -.27087731E+04 E0= -.27087731E+04  d E =-.270877E+04  mag=     2.0000
  11 F= -.27090123E+04 E0= -.27090123E+04  d E =-.270901E+04  mag=     2.0000
  12 F= -.27088930E+04 E0= -.27088930E+04  d E =-.270889E+04  mag=     2.0000
  13 F= -.27090220E+04 E0= -.27090220E+04  d E =-.270902E+04  mag=     2.0000
  14 F= -.27089232E+04 E0= -.27089232E+04  d E =-.270892E+04  mag=     2.0000
  15 F= -.27090130E+04 E0= -.27090130E+04  d E =-.270901E+04  mag=     2.0000
  16 F= -.27089630E+04 E0= -.27089630E+04  d E =-.270896E+04  mag=     2.0000
   1 F= -.27090146E+04 E0= -.27090146E+04  d E =-.872140E-17  mag=     2.0000

       N       E                     dE             d eps       ncg     rms          rms(c)
DAV:   1    -0.270901458701E+04   -0.27090E+04   -0.11457E-03  1432   0.745E-02    0.197E-02
DAV:   2    -0.270901462038E+04   -0.33364E-04   -0.27379E-04  1392   0.481E-02    0.215E-02
DAV:   3    -0.270901463866E+04   -0.18287E-04   -0.13749E-04  1344   0.313E-02
   1 F= -.27090146E+04 E0= -.27090146E+04  d E =-.872140E-17  mag=     2.0000

  free  energy   TOTEN  =     -2709.01463866 eV
  energy  without entropy=    -2709.01463866  energy(sigma->0) =    -2709.01463866
```

It has 2 electrons more than the nominal charges would give. It started from PET-MAD's structure, with the bonds round one or two ions bent to hold the extra charge, slightly shaken. In 18 steps F fell by 0.71 eV, E0 ended at −2709.0146 eV, and the largest force ended at 0.151 eV/Å. The cell's moment is 2.00 μB. The relaxation and the second sampling of k took 278 min of wall time on 16 CPU cores.

Its atoms are F 1 to 72, Zr 73 to 103 and Po 104 to 127. These are the relaxed atoms nearest to the defect, and any others that moved far or hold much spin, with the moments that VASP found in their spheres.

| Atom | From the defect (Å) | Offset x, y, z (Å) | Moved (Å) | Moment (μB) |
|---|---|---|---|---|
| Zr103 (the defect's) | 0.00 | 0.00 0.00 0.00 |  | 0.92 |
| F3 | 2.23 | 0.27 1.55 −1.57 | 1.20 | 0.00 |
| Po127 | 3.12 | −1.76 −1.85 −1.80 | 0.45 | −0.03 |
| Po106 | 3.14 | −1.93 −1.52 1.95 | 0.20 | −0.03 |
| Po110 | 3.14 | 2.00 −1.53 1.88 | 0.20 | −0.03 |
| Po105 | 3.22 | −1.84 2.32 1.28 | 0.09 | −0.01 |
| Zr98 | 3.25 | 0.00 −3.24 0.30 | 0.14 | 0.33 |
| Po117 | 3.28 | 1.87 2.34 1.35 | 0.11 | −0.01 |
| Po123 | 3.43 | 1.96 −2.08 −1.90 | 0.22 | −0.01 |
| F2 | 3.73 | −2.01 2.01 −2.43 | 0.15 | 0.00 |
| Zr76 | 4.27 | −0.16 2.94 −3.08 | 0.25 | 0.01 |
| Zr73 | 4.57 | 0.03 4.54 0.47 | 0.24 | 0.02 |
| F21 | 4.62 | 2.02 2.48 −3.33 | 0.16 | 0.00 |
| F39 | 4.77 | 3.80 2.62 −1.22 | 0.11 | 0.00 |
| F27 | 6.11 | −3.59 −4.77 −1.31 | 0.31 | 0.00 |

VASP's levels round the last filled one were these, in eV.

```
 spin component 1
 k-point     1 :       0.2300    0.2700    0.2920
  band No.  band energies     occupation
    625       4.0993      1.00000
    626       4.1928      1.00000
    627       4.2617      1.00000
    628       4.3396      1.00000
    629       4.4284      1.00000
    630       4.8798      1.00000
    631       5.4056      0.00000
    632       5.4309      0.00000
    633       5.5022      0.00000
    634       5.5498      0.00000
    635       5.6250      0.00000
    636       5.6744      0.00000
 spin component 2
 k-point     1 :       0.2300    0.2700    0.2920
  band No.  band energies     occupation
    623       4.0634      1.00000
    624       4.1141      1.00000
    625       4.1305      1.00000
    626       4.2076      1.00000
    627       4.2783      1.00000
    628       4.3506      1.00000
    629       5.3869      0.00000
    630       5.4296      0.00000
    631       5.5053      0.00000
    632       5.5508      0.00000
    633       5.6257      0.00000
    634       5.6769      0.00000
```

The mean potential at the atoms differs from the perfect cell's so that −0.125 eV is added to each, and the perfect cell's highest filled level, 4.241 eV, is taken away. The shares are from VASP's projections on the atoms.

| Spin | Band | Level (eV) | Filling | Atoms spanned | Largest shares |
|---|---|---|---|---|---|
| up | 630 | 0.51 | 1.00 | 1.9 | Zr103 72%, Zr98 5%, Zr93 3% |
| up | 631 | 1.04 | 0.00 | 15.6 | Zr78 14%, Zr73 13%, Zr93 11% |
| down | 628 | −0.02 | 1.00 | 16.6 | Po113 11%, Po126 11%, Po114 10% |
| down | 629 | 1.02 | 0.00 | 14.5 | Zr98 14%, Zr93 13%, Zr83 10% |

VASP's potentials at the atoms were these, in eV.

```
       1 -80.7112       2 -80.4803       3 -80.9681       4 -81.3112       5 -81.0488
       6 -81.6586       7 -80.8234       8 -81.6440       9 -80.3384      10 -81.3641
      11 -81.4345      12 -81.1410      13 -80.6551      14 -81.5617      15 -80.8705
      16 -81.2090      17 -82.1319      18 -81.4988      19 -80.8359      20 -81.6984
      21 -80.4716      22 -81.3928      23 -82.0310      24 -81.5146      25 -80.7100
      26 -80.6767      27 -81.1919      28 -81.5069      29 -81.2451      30 -81.6806
      31 -80.8191      32 -81.6493      33 -80.5536      34 -81.4058      35 -81.5064
      36 -81.2274      37 -80.7090      38 -81.5386      39 -80.9322      40 -81.2820
      41 -82.1573      42 -81.5105      43 -80.7864      44 -81.5731      45 -80.7059
      46 -81.3840      47 -82.0466      48 -81.5913      49 -80.7720      50 -80.5210
      51 -80.9645      52 -81.3389      53 -81.1711      54 -81.7425      55 -80.8078
      56 -81.6335      57 -80.5292      58 -81.3684      59 -81.4874      60 -81.2062
      61 -80.5799      62 -81.4446      63 -80.9749      64 -81.2800      65 -82.1519
      66 -81.4883      67 -80.8170      68 -81.5862      69 -80.6484      70 -81.3514
      71 -82.0874      72 -81.5213      73 -84.9623      74 -87.1123      75 -87.4213
      76 -86.9550      77 -86.1478      78 -85.2273      79 -87.0536      80 -87.4412
      81 -86.8800      82 -86.4403      83 -85.2570      84 -87.0231      85 -87.4691
      86 -87.0931      87 -86.3927      88 -85.3061      89 -87.1077      90 -87.4995
      91 -86.9657      92 -86.2442      93 -85.1768      94 -86.9820      95 -87.4956
      96 -87.0106      97 -86.2904      98 -84.8515      99 -86.9840     100 -87.4186
     101 -86.9814     102 -86.3388     103 -84.9966     104-101.5873     105-101.9306
     106-101.7422     107-101.8190     108-101.5638     109-101.6160     110-101.7404
     111-101.4720     112-101.6014     113-101.5819     114-101.4889     115-101.7788
     116-101.4597     117-101.9485     118-101.5098     119-101.6444     120-101.6202
     121-101.5856     122-101.5420     123-101.9420     124-101.4787     125-101.6266
     126-101.4913     127-101.5955
```

The point-charge model gives +0.378 eV for the images. Beyond 6.97 Å the 56 far atoms' potentials differ from the model's by −0.081 V, with a scatter of 0.059 V. So E_corr = 0.378 − (+2)(−0.081) = +0.539 eV.

E_defect − E_perfect = −2709.0146 − (−2676.5942) = −32.420 eV.

With the second sampling of k the same atoms gave this.

```
   1 F= -.27090237E+04 E0= -.27090237E+04  d E =-.193562E-19  mag=     2.0000
```

There the difference is −2709.0237 − (−2676.5942) = −32.429 eV. The error bar is √(0.009² + 0.117² + 0.015²), which is rounded to 0.12 eV.

Against the pure elements, with E_F = 0, E_f = −32.420 + (0.539) − (−22.527) + (+2)(4.442) = −0.47 ± 0.12 eV. It becomes −0.47 − (−2.09) = 1.62 eV when F-rich and −0.47 − (−0.55) = 0.08 eV when F-poor.

##### Its transition levels

Its lowest states cross where E_F = (−0.47 − (−0.58))/1 = 0.11 eV, from +3 to +2.

#### The Po vacancy, on site Po5

##### Charge +2

VASP printed this energy after each step of the relaxation, in eV, and then these last iterations.

```
   1 F= -.26232052E+04 E0= -.26232047E+04  d E =-.954533E-03
   1 F= -.26246252E+04 E0= -.26246252E+04  d E =-.262463E+04
   2 F= -.26250174E+04 E0= -.26250174E+04  d E =-.262502E+04
   3 F= -.26252927E+04 E0= -.26252927E+04  d E =-.262529E+04
   4 F= -.26250893E+04 E0= -.26250893E+04  d E =-.262509E+04
   5 F= -.26256231E+04 E0= -.26256231E+04  d E =-.262562E+04
   6 F= -.26258303E+04 E0= -.26258303E+04  d E =-.262583E+04
   7 F= -.26256684E+04 E0= -.26256684E+04  d E =-.262567E+04
   8 F= -.26259171E+04 E0= -.26259171E+04  d E =-.262592E+04
   9 F= -.26258739E+04 E0= -.26258739E+04  d E =-.262587E+04
  10 F= -.26259482E+04 E0= -.26259482E+04  d E =-.262595E+04
  11 F= -.26259485E+04 E0= -.26259485E+04  d E =-.262595E+04
  12 F= -.26259625E+04 E0= -.26259625E+04  d E =-.262596E+04
  13 F= -.26259611E+04 E0= -.26259611E+04  d E =-.262596E+04
  14 F= -.26259706E+04 E0= -.26259706E+04  d E =-.262597E+04
  15 F= -.26259595E+04 E0= -.26259595E+04  d E =-.262596E+04
  16 F= -.26259738E+04 E0= -.26259738E+04  d E =-.262597E+04
  17 F= -.26259639E+04 E0= -.26259639E+04  d E =-.262596E+04
  18 F= -.26259773E+04 E0= -.26259773E+04  d E =-.262598E+04
  19 F= -.26259692E+04 E0= -.26259692E+04  d E =-.262597E+04
  20 F= -.26259774E+04 E0= -.26259774E+04  d E =-.262598E+04
  21 F= -.26259707E+04 E0= -.26259707E+04  d E =-.262597E+04
  22 F= -.26259791E+04 E0= -.26259791E+04  d E =-.262598E+04
  23 F= -.26259753E+04 E0= -.26259753E+04  d E =-.262598E+04
   1 F= -.26259753E+04 E0= -.26259753E+04  d E =-.649593E-64

       N       E                     dE             d eps       ncg     rms          rms(c)
DAV:   1    -0.262597527156E+04   -0.26260E+04   -0.26980E-04   720   0.593E-02    0.290E-02
DAV:   2    -0.262597525999E+04    0.11574E-04   -0.11334E-04   688   0.310E-02    0.105E-02
DAV:   3    -0.262597525188E+04    0.81041E-05   -0.45957E-05   688   0.203E-02    0.679E-03
DAV:   4    -0.262597525033E+04    0.15518E-05   -0.20723E-05   664   0.143E-02
   1 F= -.26259753E+04 E0= -.26259753E+04  d E =-.649593E-64

  free  energy   TOTEN  =     -2625.97525033 eV
  energy  without entropy=    -2625.97525033  energy(sigma->0) =    -2625.97525033
```

At this charge every ion could keep its nominal one. It started from the perfect crystal's positions, slightly shaken. In 25 steps F fell by 2.77 eV, E0 ended at −2625.9752 eV, and the largest force ended at 0.111 eV/Å. Its electrons are even in number, and this run had no unpaired spins. The relaxation and the second sampling of k took 64 min of wall time on 16 CPU cores.

Its atoms are F 1 to 72, Zr 73 to 102 and Po 103 to 125. These are the relaxed atoms nearest to the defect, and any others that moved far.

| Atom | From the defect (Å) | Offset x, y, z (Å) | Moved (Å) |
|---|---|---|---|
| F48 | 2.21 | 0.00 0.39 2.17 | 1.19 |
| F56 | 2.75 | 0.01 2.65 −0.75 | 0.78 |
| F23 | 3.05 | −1.54 2.32 1.23 | 0.23 |
| F41 | 3.05 | 1.53 2.32 1.26 | 0.24 |
| Zr74 | 3.30 | −2.05 0.70 2.49 | 0.14 |
| Zr89 | 3.31 | 2.05 0.70 2.51 | 0.15 |
| Zr82 | 3.57 | −2.03 2.79 −0.89 | 0.14 |
| Zr87 | 3.57 | 2.06 2.79 −0.84 | 0.13 |
| F10 | 3.57 | −2.27 −1.34 2.40 | 0.03 |
| F46 | 3.58 | 2.28 −1.34 2.41 | 0.02 |
| F13 | 3.60 | 1.83 −3.04 0.61 | 0.04 |
| F1 | 3.60 | −1.82 −3.05 0.61 | 0.04 |
| Po103 | 3.72 | −3.71 0.24 −0.07 | 0.16 |
| Po110 | 3.72 | 3.72 0.24 −0.06 | 0.17 |

VASP's levels round the last filled one were these, in eV.

```
 k-point     1 :       0.2300    0.2700    0.2920
  band No.  band energies     occupation
    610       3.7930      2.00000
    611       3.9307      2.00000
    612       3.9602      2.00000
    613       4.0083      2.00000
    614       4.0704      2.00000
    615       4.0952      2.00000
    616       5.1265      0.00000
    617       5.1419      0.00000
    618       5.1795      0.00000
    619       5.2058      0.00000
    620       5.2268      0.00000
    621       5.2976      0.00000
```

The mean potential at the atoms differs from the perfect cell's so that +0.177 eV is added to each, and the perfect cell's highest filled level, 4.241 eV, is taken away. The shares are from VASP's projections on the atoms.

| Band | Level (eV) | Filling | Atoms spanned | Largest shares |
|---|---|---|---|---|
| 615 | 0.03 | 1.00 | 26 | Po108 6%, Po119 6%, Po111 5% |
| 616 | 1.06 | 0.00 | 19 | Zr88 12%, Zr78 10%, Zr73 9% |

VASP's potentials at the atoms were these, in eV.

```
       1 -80.9049       2 -80.6281       3 -81.1291       4 -81.5241       5 -81.5480
       6 -81.9907       7 -81.1249       8 -81.9741       9 -80.5943      10 -81.7759
      11 -81.7113      12 -81.5304      13 -80.8323      14 -82.1944      15 -81.1517
      16 -81.5533      17 -82.4943      18 -81.7345      19 -81.1333      20 -81.9008
      21 -80.7621      22 -81.6815      23 -82.2748      24 -81.9181      25 -80.9644
      26 -80.6255      27 -81.1152      28 -81.5918      29 -81.4965      30 -81.9884
      31 -81.1661      32 -81.9914      33 -80.5907      34 -81.6730      35 -82.0554
      36 -81.5731      37 -81.3619      38 -82.1929      39 -81.1560      40 -81.4826
      41 -82.3397      42 -81.8610      43 -81.6490      44 -82.0579      45 -80.7043
      46 -81.7835      47 -82.4059      48 -82.3794      49 -81.4124      50 -80.6086
      51 -81.0848      52 -81.7166      53 -81.4158      54 -82.3115      55 -81.6451
      56 -82.3172      57 -80.5567      58 -81.7994      59 -82.0550      60 -81.4374
      61 -80.8988      62 -81.8203      63 -81.0845      64 -81.6740      65 -82.4162
      66 -81.8616      67 -81.1728      68 -82.0604      69 -80.6964      70 -81.8205
      71 -82.3475      72 -81.9217      73 -85.4562      74 -87.7284      75 -87.7111
      76 -87.1427      77 -86.5359      78 -85.4865      79 -87.4792      80 -87.6889
      81 -87.1101      82 -86.5889      83 -85.3898      84 -87.4664      85 -87.8009
      86 -87.0999      87 -86.5579      88 -85.4915      89 -87.7466      90 -88.0148
      91 -87.1454      92 -86.5607      93 -85.3908      94 -87.3631      95 -88.0152
      96 -87.0969      97 -86.4347      98 -85.4001      99 -87.3884     100 -87.7804
     101 -87.1008     102 -86.4792     103-102.1169     104-101.8609     105-101.7145
     106-102.0201     107-101.9225     108-101.7079     109-101.6826     110-102.1248
     111-101.8712     112-101.7784     113-102.0110     114-101.8323     115-101.8954
     116-101.8283     117-101.6979     118-101.8626     119-101.8125     120-101.8309
     121-102.0001     122-101.8321     123-101.8694     124-101.7651     125-101.6732
```

The point-charge model gives +0.378 eV for the images. Beyond 6.97 Å the 48 far atoms' potentials differ from the model's by +0.176 V, with a scatter of 0.043 V. So E_corr = 0.378 − (+2)(0.176) = +0.025 eV.

E_defect − E_perfect = −2625.9752 − (−2676.5942) = 50.619 eV.

With the second sampling of k the same atoms gave this.

```
   1 F= -.26259752E+04 E0= -.26259752E+04  d E =-.313016E-61
```

There the difference is −2625.9752 − (−2676.5942) = 50.619 eV. The error bar is √(0.000² + 0.087² + 0.010²), which is rounded to 0.09 eV.

Against the pure elements, with E_F = 0, E_f = 50.619 + (0.025) + (−59.029) + (+2)(4.442) = 0.50 ± 0.09 eV. It becomes 0.50 + (0.09) = 0.59 eV when F-rich and 0.50 + (−0.68) = −0.18 eV when F-poor.

##### Charge +1

VASP printed this energy after each step of the relaxation, in eV, and then these last iterations.

```
   1 F= -.26183297E+04 E0= -.26183297E+04  d E =-.935384E-34  mag=     1.0000
   1 F= -.26196763E+04 E0= -.26196763E+04  d E =-.261968E+04  mag=     1.0000
   2 F= -.26193263E+04 E0= -.26193263E+04  d E =-.261933E+04  mag=     1.0000
   3 F= -.26200683E+04 E0= -.26200683E+04  d E =-.262007E+04  mag=     1.0000
   4 F= -.26200889E+04 E0= -.26200889E+04  d E =-.262009E+04  mag=     1.0000
   5 F= -.26201532E+04 E0= -.26201530E+04  d E =-.262015E+04  mag=     1.0000
   6 F= -.26199935E+04 E0= -.26199933E+04  d E =-.261999E+04  mag=     1.0000
   7 F= -.26204672E+04 E0= -.26204671E+04  d E =-.262047E+04  mag=     1.0000
   8 F= -.26206776E+04 E0= -.26206776E+04  d E =-.262068E+04  mag=     1.0000
   9 F= -.26205363E+04 E0= -.26205363E+04  d E =-.262054E+04  mag=     1.0000
  10 F= -.26207668E+04 E0= -.26207668E+04  d E =-.262077E+04  mag=     1.0000
  11 F= -.26208450E+04 E0= -.26208450E+04  d E =-.262084E+04  mag=     1.0000
  12 F= -.26207885E+04 E0= -.26207885E+04  d E =-.262079E+04  mag=     1.0000
  13 F= -.26209005E+04 E0= -.26209005E+04  d E =-.262090E+04  mag=     1.0000
  14 F= -.26209182E+04 E0= -.26209182E+04  d E =-.262092E+04  mag=     1.0000
  15 F= -.26209208E+04 E0= -.26209208E+04  d E =-.262092E+04  mag=     1.0000
  16 F= -.26208934E+04 E0= -.26208934E+04  d E =-.262089E+04  mag=     1.0000
  17 F= -.26209529E+04 E0= -.26209529E+04  d E =-.262095E+04  mag=     1.0000
  18 F= -.26209174E+04 E0= -.26209174E+04  d E =-.262092E+04  mag=     1.0000
  19 F= -.26209674E+04 E0= -.26209674E+04  d E =-.262097E+04  mag=     1.0000
  20 F= -.26209368E+04 E0= -.26209368E+04  d E =-.262094E+04  mag=     1.0000
  21 F= -.26209791E+04 E0= -.26209791E+04  d E =-.262098E+04  mag=     1.0000
  22 F= -.26209769E+04 E0= -.26209769E+04  d E =-.262098E+04  mag=     1.0000
  23 F= -.26209605E+04 E0= -.26209605E+04  d E =-.262096E+04  mag=     1.0000
  24 F= -.26209874E+04 E0= -.26209874E+04  d E =-.262099E+04  mag=     1.0000
  25 F= -.26209755E+04 E0= -.26209755E+04  d E =-.262098E+04  mag=     1.0000
  26 F= -.26209985E+04 E0= -.26209985E+04  d E =-.262100E+04  mag=     1.0000
  27 F= -.26209739E+04 E0= -.26209739E+04  d E =-.262097E+04  mag=     1.0000
  28 F= -.26210132E+04 E0= -.26210132E+04  d E =-.262101E+04  mag=     1.0000
  29 F= -.26209973E+04 E0= -.26209973E+04  d E =-.262100E+04  mag=     1.0000
  30 F= -.26210181E+04 E0= -.26210181E+04  d E =-.262102E+04  mag=     1.0000
  31 F= -.26209863E+04 E0= -.26209863E+04  d E =-.262099E+04  mag=     1.0000
  32 F= -.26210279E+04 E0= -.26210279E+04  d E =-.262103E+04  mag=     1.0000
  33 F= -.26210224E+04 E0= -.26210224E+04  d E =-.262102E+04  mag=     1.0000
  34 F= -.26210350E+04 E0= -.26210350E+04  d E =-.262104E+04  mag=     1.0000
  35 F= -.26210289E+04 E0= -.26210289E+04  d E =-.262103E+04  mag=     1.0000
  36 F= -.26210401E+04 E0= -.26210401E+04  d E =-.262104E+04  mag=     1.0000
  37 F= -.26210167E+04 E0= -.26210167E+04  d E =-.262102E+04  mag=     1.0000
  38 F= -.26210492E+04 E0= -.26210492E+04  d E =-.262105E+04  mag=     1.0000
  39 F= -.26210446E+04 E0= -.26210446E+04  d E =-.262104E+04  mag=     1.0000
  40 F= -.26210517E+04 E0= -.26210517E+04  d E =-.262105E+04  mag=     1.0000
  41 F= -.26210440E+04 E0= -.26210440E+04  d E =-.262104E+04  mag=     1.0000
  42 F= -.26210547E+04 E0= -.26210547E+04  d E =-.262105E+04  mag=     1.0000
  43 F= -.26209626E+04 E0= -.26209626E+04  d E =-.262096E+04  mag=     1.0000
  44 F= -.26210532E+04 E0= -.26210532E+04  d E =-.262105E+04  mag=     1.0000
  45 F= -.26210255E+04 E0= -.26210255E+04  d E =-.262103E+04  mag=     1.0000
   1 F= -.26210555E+04 E0= -.26210555E+04  d E =-.255632E-34  mag=     1.0000
   1 F= -.26210119E+04 E0= -.26210119E+04  d E =-.229244E-51  mag=     1.0000
   1 F= -.26210537E+04 E0= -.26210537E+04  d E =-.416660E-40  mag=     1.0000

       N       E                     dE             d eps       ncg     rms          rms(c)
DAV:   1    -0.262105365731E+04   -0.26211E+04   -0.54072E-04  1352   0.481E-02    0.117E-02
DAV:   2    -0.262105367267E+04   -0.15361E-04   -0.13445E-04  1352   0.299E-02    0.131E-02
DAV:   3    -0.262105368425E+04   -0.11580E-04   -0.69653E-05  1328   0.193E-02
   1 F= -.26210537E+04 E0= -.26210537E+04  d E =-.416660E-40  mag=     1.0000

  free  energy   TOTEN  =     -2621.05368425 eV
  energy  without entropy=    -2621.05368425  energy(sigma->0) =    -2621.05368425
```

It has 1 electron more than the nominal charges would give. It started from the perfect crystal's positions, with the bonds round one or two ions bent to hold the extra charge, slightly shaken. In 49 steps F fell by 2.72 eV, E0 ended at −2621.0537 eV, and the largest force ended at 0.101 eV/Å. The cell's moment is 1.00 μB. The relaxation and the second sampling of k took 300 min of wall time on 16 CPU cores.

Its atoms are F 1 to 72, Zr 73 to 102 and Po 103 to 125. These are the relaxed atoms nearest to the defect, and any others that moved far or hold much spin, with the moments that VASP found in their spheres.

| Atom | From the defect (Å) | Offset x, y, z (Å) | Moved (Å) | Moment (μB) |
|---|---|---|---|---|
| F48 | 2.17 | 0.01 0.39 2.13 | 1.22 | 0.00 |
| F56 | 2.81 | 0.05 2.70 −0.76 | 0.74 | 0.01 |
| F23 | 3.02 | −1.52 2.31 1.22 | 0.25 | 0.00 |
| F41 | 3.09 | 1.61 2.33 1.22 | 0.24 | 0.00 |
| Zr74 | 3.28 | −2.03 0.70 2.48 | 0.12 | 0.00 |
| Zr89 | 3.31 | 2.07 0.71 2.48 | 0.16 | 0.00 |
| Zr82 | 3.55 | −2.00 2.79 −0.90 | 0.12 | 0.01 |
| F46 | 3.55 | 2.28 −1.33 2.37 | 0.03 | 0.00 |
| F10 | 3.56 | −2.27 −1.34 2.40 | 0.03 | 0.00 |
| F13 | 3.60 | 1.82 −3.05 0.60 | 0.05 | 0.00 |
| F1 | 3.63 | −1.87 −3.06 0.61 | 0.02 | 0.00 |
| Zr87 | 3.69 | 2.14 2.85 −0.93 | 0.26 | 0.18 |
| Po103 | 3.71 | −3.71 0.24 −0.06 | 0.16 | 0.00 |
| Po110 | 3.77 | 3.76 0.25 −0.08 | 0.12 | −0.01 |
| F55 | 4.71 | 1.78 2.51 3.56 | 0.30 | 0.00 |
| F68 | 5.38 | 3.95 3.63 −0.32 | 0.35 | 0.01 |
| Zr92 | 6.41 | 5.72 2.73 −0.93 | 0.13 | 0.15 |
| Zr88 | 6.61 | 3.83 3.22 −4.31 | 0.18 | 0.22 |

VASP's levels round the last filled one were these, in eV.

```
 spin component 1
 k-point     1 :       0.2300    0.2700    0.2920
  band No.  band energies     occupation
    611       3.8857      1.00000
    612       3.9200      1.00000
    613       3.9866      1.00000
    614       4.0376      1.00000
    615       4.0893      1.00000
    616       4.5829      1.00000
    617       5.1360      0.00000
    618       5.1687      0.00000
    619       5.1953      0.00000
    620       5.2030      0.00000
    621       5.2957      0.00000
    622       5.3351      0.00000
 spin component 2
 k-point     1 :       0.2300    0.2700    0.2920
  band No.  band energies     occupation
    610       3.8068      1.00000
    611       3.8959      1.00000
    612       3.9379      1.00000
    613       4.0051      1.00000
    614       4.0565      1.00000
    615       4.0970      1.00000
    616       5.1389      0.00000
    617       5.1616      0.00000
    618       5.1862      0.00000
    619       5.2221      0.00000
    620       5.2669      0.00000
    621       5.3040      0.00000
```

The mean potential at the atoms differs from the perfect cell's so that +0.154 eV is added to each, and the perfect cell's highest filled level, 4.241 eV, is taken away. The shares are from VASP's projections on the atoms.

| Spin | Band | Level (eV) | Filling | Atoms spanned | Largest shares |
|---|---|---|---|---|---|
| up | 616 | 0.50 | 1.00 | 7.5 | Zr88 24%, Zr87 20%, Zr92 16% |
| up | 617 | 1.05 | 0.00 | 20.1 | Zr78 11%, Zr73 9%, Zr88 7% |
| down | 615 | 0.01 | 1.00 | 25.6 | Po119 9%, Po108 6%, Po123 6% |
| down | 616 | 1.05 | 0.00 | 18.2 | Zr78 12%, Zr73 11%, Zr88 10% |

VASP's potentials at the atoms were these, in eV.

```
       1 -80.8964       2 -80.6380       3 -81.1347       4 -81.5172       5 -81.5414
       6 -81.9785       7 -81.1112       8 -81.7351       9 -80.6216      10 -81.8122
      11 -81.7401      12 -81.5659      13 -80.9020      14 -82.1969      15 -81.1888
      16 -81.5607      17 -82.5310      18 -81.7682      19 -81.1491      20 -81.8319
      21 -80.7656      22 -81.6655      23 -82.2771      24 -81.9514      25 -81.0253
      26 -80.5812      27 -81.0610      28 -81.5959      29 -81.4173      30 -82.0253
      31 -81.2047      32 -81.9471      33 -80.5769      34 -81.6463      35 -82.0838
      36 -81.4509      37 -81.3658      38 -82.1523      39 -81.0071      40 -81.4925
      41 -82.1493      42 -81.9072      43 -81.6909      44 -82.0014      45 -80.7055
      46 -81.7820      47 -82.2187      48 -82.3591      49 -81.2875      50 -80.6220
      51 -81.1146      52 -81.7187      53 -81.4681      54 -82.3044      55 -81.5849
      56 -82.0017      57 -80.5708      58 -81.7936      59 -82.0723      60 -81.4801
      61 -80.7223      62 -81.8163      63 -81.1047      64 -81.6832      65 -82.4227
      66 -81.7708      67 -81.1009      68 -81.7449      69 -80.7251      70 -81.8489
      71 -82.3849      72 -81.8813      73 -85.4401      74 -87.7516      75 -87.7163
      76 -87.1161      77 -86.5447      78 -85.5124      79 -87.5125      80 -87.7392
      81 -87.1219      82 -86.5811      83 -85.3548      84 -87.3970      85 -87.8480
      86 -87.0500      87 -86.1736      88 -85.2169      89 -87.7292      90 -88.0243
      91 -87.0885      92 -86.2546      93 -85.4227      94 -87.3695      95 -87.9646
      96 -87.1233      97 -86.4066      98 -85.4170      99 -87.3307     100 -87.6882
     101 -87.0997     102 -86.4780     103-102.1428     104-101.9019     105-101.7401
     106-102.0521     107-101.9492     108-101.7396     109-101.7131     110-102.0792
     111-101.7749     112-101.8187     113-101.9934     114-101.7682     115-101.7719
     116-101.8509     117-101.6986     118-101.8763     119-101.8313     120-101.7945
     121-102.0253     122-101.8621     123-101.8840     124-101.7221     125-101.7037
```

The point-charge model gives +0.094 eV for the images. Beyond 6.97 Å the 48 far atoms' potentials differ from the model's by +0.143 V, with a scatter of 0.059 V. So E_corr = 0.094 − (+1)(0.143) = −0.048 eV.

E_defect − E_perfect = −2621.0537 − (−2676.5942) = 55.541 eV.

With the second sampling of k the same atoms gave this.

```
   1 F= -.26210551E+04 E0= -.26210551E+04  d E =-.156367E-22  mag=     1.0000
```

There the difference is −2621.0551 − (−2676.5942) = 55.539 eV. The error bar is √(0.001² + 0.059² + 0.008²), which is rounded to 0.06 eV.

Against the pure elements, with E_F = 0, E_f = 55.541 + (−0.048) + (−59.029) + (+1)(4.442) = 0.91 ± 0.06 eV. It becomes 0.91 + (0.09) = 0.99 eV when F-rich and 0.91 + (−0.68) = 0.23 eV when F-poor.

##### Charge 0

VASP printed this energy after each step of the relaxation, in eV, and then these last iterations.

```
   1 F= -.26147799E+04 E0= -.26147799E+04  d E =-.395496E-05  mag=     2.0000
   1 F= -.26150670E+04 E0= -.26150670E+04  d E =-.261507E+04  mag=     2.0000
   2 F= -.26153111E+04 E0= -.26153088E+04  d E =-.261531E+04  mag=     2.0000
   3 F= -.26152522E+04 E0= -.26152499E+04  d E =-.261525E+04  mag=     2.0000
   4 F= -.26157050E+04 E0= -.26157035E+04  d E =-.261571E+04  mag=     2.0000
   5 F= -.26157290E+04 E0= -.26157290E+04  d E =-.261573E+04  mag=     2.0000
   6 F= -.26156524E+04 E0= -.26156524E+04  d E =-.261565E+04  mag=     2.0000
   7 F= -.26159518E+04 E0= -.26159518E+04  d E =-.261595E+04  mag=     2.0000
   8 F= -.26159503E+04 E0= -.26159503E+04  d E =-.261595E+04  mag=     2.0000
   9 F= -.26160197E+04 E0= -.26160197E+04  d E =-.261602E+04  mag=     2.0000
  10 F= -.26159441E+04 E0= -.26159441E+04  d E =-.261594E+04  mag=     2.0000
  11 F= -.26160763E+04 E0= -.26160763E+04  d E =-.261608E+04  mag=     2.0000
  12 F= -.26159769E+04 E0= -.26159769E+04  d E =-.261598E+04  mag=     2.0000
  13 F= -.26160948E+04 E0= -.26160948E+04  d E =-.261609E+04  mag=     2.0000
  14 F= -.26160115E+04 E0= -.26160115E+04  d E =-.261601E+04  mag=     2.0000
  15 F= -.26160977E+04 E0= -.26160977E+04  d E =-.261610E+04  mag=     2.0000
  16 F= -.26160713E+04 E0= -.26160713E+04  d E =-.261607E+04  mag=     2.0000
  17 F= -.26161035E+04 E0= -.26161035E+04  d E =-.261610E+04  mag=     2.0000
  18 F= -.26160708E+04 E0= -.26160708E+04  d E =-.261607E+04  mag=     2.0000
  19 F= -.26161010E+04 E0= -.26161010E+04  d E =-.261610E+04  mag=     2.0000
  20 F= -.26160875E+04 E0= -.26160875E+04  d E =-.261609E+04  mag=     2.0000
  21 F= -.26160920E+04 E0= -.26160920E+04  d E =-.261609E+04  mag=     2.0000
  22 F= -.26160930E+04 E0= -.26160930E+04  d E =-.261609E+04  mag=     2.0000
   1 F= -.26160943E+04 E0= -.26160943E+04  d E =-.743624E-54  mag=     2.0000

       N       E                     dE             d eps       ncg     rms          rms(c)
DAV:   1    -0.261609425252E+04   -0.26161E+04   -0.15873E-04  1384   0.174E-02    0.107E-02
DAV:   2    -0.261609425769E+04   -0.51734E-05   -0.38485E-05  1344   0.137E-02    0.115E-02
DAV:   3    -0.261609425899E+04   -0.13014E-05   -0.21458E-05  1320   0.711E-03
   1 F= -.26160943E+04 E0= -.26160943E+04  d E =-.743624E-54  mag=     2.0000

  free  energy   TOTEN  =     -2616.09425899 eV
  energy  without entropy=    -2616.09425899  energy(sigma->0) =    -2616.09425899
```

It has 2 electrons more than the nominal charges would give. It started from PET-MAD's structure, with the bonds round one or two ions bent to hold the extra charge, slightly shaken. In 24 steps F fell by 1.31 eV, E0 ended at −2616.0943 eV, and the largest force ended at 0.243 eV/Å. The cell's moment is 2.00 μB. The relaxation and the second sampling of k took 203 min of wall time on 16 CPU cores.

Its atoms are F 1 to 72, Zr 73 to 102 and Po 103 to 125. These are the relaxed atoms nearest to the defect, and any others that moved far or hold much spin, with the moments that VASP found in their spheres.

| Atom | From the defect (Å) | Offset x, y, z (Å) | Moved (Å) | Moment (μB) |
|---|---|---|---|---|
| F48 | 2.15 | 0.00 0.40 2.12 | 1.21 | 0.00 |
| F56 | 2.76 | 0.01 2.64 −0.81 | 0.79 | 0.01 |
| F41 | 3.05 | 1.59 2.31 1.20 | 0.25 | 0.00 |
| F23 | 3.05 | −1.59 2.32 1.18 | 0.23 | 0.00 |
| Zr74 | 3.27 | −2.06 0.71 2.44 | 0.15 | 0.00 |
| Zr89 | 3.28 | 2.06 0.70 2.46 | 0.15 | 0.00 |
| F10 | 3.53 | −2.27 −1.34 2.35 | 0.07 | 0.00 |
| F46 | 3.54 | 2.28 −1.34 2.36 | 0.05 | 0.00 |
| Zr82 | 3.64 | −2.06 2.83 −0.98 | 0.24 | 0.18 |
| F1 | 3.64 | −1.86 −3.08 0.58 | 0.02 | 0.00 |
| Zr87 | 3.64 | 2.09 2.83 −0.94 | 0.23 | 0.18 |
| F13 | 3.65 | 1.88 −3.07 0.58 | 0.02 | 0.00 |
| F18 | 3.76 | 0.00 −2.33 2.95 | 0.03 | 0.00 |
| Po103 | 3.76 | −3.75 0.28 −0.12 | 0.11 | −0.01 |
| F44 | 5.31 | −3.84 3.65 −0.33 | 0.36 | 0.01 |
| F68 | 5.34 | 3.90 3.63 −0.34 | 0.34 | 0.01 |
| Zr77 | 6.38 | −5.66 2.81 −0.88 | 0.17 | 0.17 |
| Zr92 | 6.40 | 5.69 2.77 −0.93 | 0.16 | 0.16 |
| Zr88 | 6.61 | 3.83 3.21 −4.33 | 0.16 | 0.23 |
| Zr78 | 6.64 | −3.89 3.20 −4.32 | 0.17 | 0.23 |

VASP's levels round the last filled one were these, in eV.

```
 spin component 1
 k-point     1 :       0.2300    0.2700    0.2920
  band No.  band energies     occupation
    612       3.9022      1.00000
    613       3.9669      1.00000
    614       4.0015      1.00000
    615       4.0783      1.00000
    616       4.5371      1.00000
    617       4.6550      1.00000
    618       5.1458      0.00000
    619       5.1849      0.00000
    620       5.2141      0.00000
    621       5.2890      0.00000
    622       5.3435      0.00000
    623       5.3682      0.00000
 spin component 2
 k-point     1 :       0.2300    0.2700    0.2920
  band No.  band energies     occupation
    610       3.8084      1.00000
    611       3.8662      1.00000
    612       3.9276      1.00000
    613       4.0128      1.00000
    614       4.0374      1.00000
    615       4.0925      1.00000
    616       5.1512      0.00000
    617       5.1818      0.00000
    618       5.2202      0.00000
    619       5.2550      0.00000
    620       5.2953      0.00000
    621       5.3164      0.00000
```

The mean potential at the atoms differs from the perfect cell's so that +0.135 eV is added to each, and the perfect cell's highest filled level, 4.241 eV, is taken away. The shares are from VASP's projections on the atoms.

| Spin | Band | Level (eV) | Filling | Atoms spanned | Largest shares |
|---|---|---|---|---|---|
| up | 616 | 0.43 | 1.00 | 14.1 | Zr88 13%, Zr78 13%, Zr82 11% |
| up | 617 | 0.55 | 1.00 | 11.7 | Zr78 13%, Zr88 13%, Zr92 12% |
| up | 618 | 1.04 | 0.00 | 14.8 | Zr73 16%, Zr88 14%, Zr78 7% |
| down | 615 | −0.01 | 1.00 | 26 | Po119 9%, Po123 7%, Zr83 5% |
| down | 616 | 1.05 | 0.00 | 19 | Zr88 11%, Zr73 11%, Zr78 9% |

E_defect − E_perfect = −2616.0943 − (−2676.5942) = 60.500 eV.

With the second sampling of k the same atoms gave this.

```
   1 F= -.26160951E+04 E0= -.26160951E+04  d E =-.675573E-12  mag=     2.0000
```

There the difference is −2616.0951 − (−2676.5942) = 60.499 eV. The error bar is √(0.001² + 0.015²), which is rounded to 0.02 eV.

Against the pure elements, with E_F = 0, E_f = 60.500 + (−59.029) = 1.47 ± 0.02 eV. It becomes 1.47 + (0.09) = 1.56 eV when F-rich and 1.47 + (−0.68) = 0.79 eV when F-poor.

##### Its transition levels

Its lowest states cross where E_F = (0.91 − (0.50))/1 = 0.41 eV, from +2 to +1 and E_F = (1.47 − (0.91))/1 = 0.57 eV, from +1 to 0.

#### The Po interstitial, from void 6

##### Charge 0

VASP printed this energy after each step of the relaxation, in eV, and then these last iterations.

```
   1 F= -.27333359E+04 E0= -.27333359E+04  d E =-.807860E-13  mag=     2.0000
   1 F= -.27343319E+04 E0= -.27343319E+04  d E =-.273433E+04  mag=     2.0000
   2 F= -.27334667E+04 E0= -.27334667E+04  d E =-.273347E+04  mag=     2.0000
   3 F= -.27345530E+04 E0= -.27345530E+04  d E =-.273455E+04  mag=     2.0000
   4 F= -.27345405E+04 E0= -.27345405E+04  d E =-.273454E+04  mag=     2.0000
   5 F= -.27345629E+04 E0= -.27345629E+04  d E =-.273456E+04  mag=     2.0000
   6 F= -.27344654E+04 E0= -.27344654E+04  d E =-.273447E+04  mag=     2.0000
   7 F= -.27346572E+04 E0= -.27346572E+04  d E =-.273466E+04  mag=     2.0000
   8 F= -.27346024E+04 E0= -.27346024E+04  d E =-.273460E+04  mag=     2.0000
   9 F= -.27346977E+04 E0= -.27346977E+04  d E =-.273470E+04  mag=     2.0000
  10 F= -.27346235E+04 E0= -.27346235E+04  d E =-.273462E+04  mag=     2.0000
  11 F= -.27347048E+04 E0= -.27347048E+04  d E =-.273470E+04  mag=     2.0000
  12 F= -.27346926E+04 E0= -.27346926E+04  d E =-.273469E+04  mag=     2.0000
  13 F= -.27346950E+04 E0= -.27346950E+04  d E =-.273469E+04  mag=     2.0000
  14 F= -.27346846E+04 E0= -.27346846E+04  d E =-.273468E+04  mag=     2.0000
  15 F= -.27346982E+04 E0= -.27346982E+04  d E =-.273470E+04  mag=     2.0000
  16 F= -.27346635E+04 E0= -.27346635E+04  d E =-.273466E+04  mag=     2.0000
  17 F= -.27347105E+04 E0= -.27347105E+04  d E =-.273471E+04  mag=     2.0000
  18 F= -.27346655E+04 E0= -.27346655E+04  d E =-.273467E+04  mag=     2.0000
   1 F= -.27347117E+04 E0= -.27347117E+04  d E =-.109290E-58  mag=     2.0000
   1 F= -.27346523E+04 E0= -.27346523E+04  d E =-.288501E-50  mag=     2.0000
   1 F= -.27347054E+04 E0= -.27347054E+04  d E =-.124814E-54  mag=     2.0000
   1 F= -.27347101E+04 E0= -.27347101E+04  d E =-.459960E-55  mag=     2.0000
   1 F= -.27346851E+04 E0= -.27346851E+04  d E =-.164360E-55  mag=     2.0000
   1 F= -.27347146E+04 E0= -.27347146E+04  d E =-.142536E-55  mag=     2.0000

       N       E                     dE             d eps       ncg     rms          rms(c)
DAV:   1    -0.273471457836E+04   -0.27347E+04   -0.10218E-03  1416   0.614E-02    0.175E-02
DAV:   2    -0.273471461426E+04   -0.35895E-04   -0.29532E-04  1376   0.441E-02    0.180E-02
DAV:   3    -0.273471463100E+04   -0.16748E-04   -0.16150E-04  1344   0.275E-02
   1 F= -.27347146E+04 E0= -.27347146E+04  d E =-.142536E-55  mag=     2.0000

  free  energy   TOTEN  =     -2734.71463100 eV
  energy  without entropy=    -2734.71463100  energy(sigma->0) =    -2734.71463100
```

It has 2 holes more than the nominal charges would give. It started from PET-MAD's structure, with the bonds round one or two ions bent to hold the extra charge, slightly shaken. In 25 steps F fell by 1.38 eV, E0 ended at −2734.7146 eV, and the largest force ended at 0.064 eV/Å. The cell's moment is 2.00 μB. The relaxation and the second sampling of k took 212 min of wall time on 16 CPU cores.

Its atoms are F 1 to 72, Zr 73 to 102 and Po 103 to 127. These are the relaxed atoms nearest to the defect, and any others that moved far or hold much spin, with the moments that VASP found in their spheres.

| Atom | From the defect (Å) | Offset x, y, z (Å) | Moved (Å) | Moment (μB) |
|---|---|---|---|---|
| Po127 (the defect's) | 0.00 | 0.00 0.00 0.00 |  | 0.53 |
| Zr98 | 3.04 | 0.04 −2.93 0.81 | 0.22 | −0.01 |
| F3 | 3.14 | 0.23 3.06 −0.66 | 0.14 | 0.00 |
| Po126 | 3.16 | −2.04 −1.96 −1.40 | 0.21 | 0.04 |
| Po122 | 3.29 | 2.12 −2.04 −1.46 | 0.16 | 0.03 |
| Po105 | 3.54 | −1.98 −1.46 2.55 | 0.14 | 0.02 |
| F2 | 3.57 | −1.84 2.36 −1.94 | 0.04 | 0.00 |
| Po109 | 3.60 | 2.12 −1.47 2.51 | 0.13 | 0.01 |
| Po104 | 3.67 | −1.84 2.56 1.87 | 0.06 | 0.02 |
| Po116 | 3.79 | 1.99 2.57 1.96 | 0.07 | 0.01 |
| Zr76 | 4.34 | −0.10 3.46 −2.61 | 0.05 | 0.00 |
| F21 | 4.44 | 1.99 2.87 −2.74 | 0.03 | 0.00 |
| F4 | 4.44 | −0.02 1.89 −4.02 | 0.03 | 0.00 |
| F63 | 4.70 | −0.08 −4.65 −0.66 | 0.18 | 0.00 |
| Zr96 | 6.36 | 3.80 −4.38 −2.60 | 0.06 | 0.12 |
| Zr86 | 6.47 | −4.01 −4.37 −2.60 | 0.05 | 0.18 |

These pairs are much closer than any of their kind in the perfect crystal: Po–Po at 3.16 Å.

VASP's levels round the last filled one were these, in eV.

```
 spin component 1
 k-point     1 :       0.2300    0.2700    0.2920
  band No.  band energies     occupation
    628       4.2627      1.00000
    629       4.2947      1.00000
    630       4.3198      1.00000
    631       4.3699      1.00000
    632       4.5580      1.00000
    633       4.7517      1.00000
    634       5.4605      0.00000
    635       5.4965      0.00000
    636       5.5110      0.00000
    637       5.6112      0.00000
    638       5.6378      0.00000
    639       5.6703      0.00000
 spin component 2
 k-point     1 :       0.2300    0.2700    0.2920
  band No.  band energies     occupation
    626       4.1699      1.00000
    627       4.2600      1.00000
    628       4.3054      1.00000
    629       4.3313      1.00000
    630       4.3563      1.00000
    631       4.4352      1.00000
    632       5.2723      0.00000
    633       5.4164      0.00000
    634       5.5217      0.00000
    635       5.5286      0.00000
    636       5.5850      0.00000
    637       5.6384      0.00000
```

The mean potential at the atoms differs from the perfect cell's so that −0.147 eV is added to each, and the perfect cell's highest filled level, 4.241 eV, is taken away. The shares are from VASP's projections on the atoms.

| Spin | Band | Level (eV) | Filling | Atoms spanned | Largest shares |
|---|---|---|---|---|---|
| up | 632 | 0.17 | 1.00 | 12.1 | Po127 22%, Po104 9%, Zr96 9% |
| up | 633 | 0.36 | 1.00 | 7.9 | Po127 25%, Zr86 21%, Po126 10% |
| up | 634 | 1.07 | 0.00 | 17.4 | Zr78 12%, Zr73 12%, Zr88 10% |
| down | 631 | 0.05 | 1.00 | 22.4 | Po105 9%, Po109 8%, Po127 7% |
| down | 632 | 0.88 | 0.00 | 7.8 | Po127 32%, Zr96 10%, Zr93 6% |

E_defect − E_perfect = −2734.7146 − (−2676.5942) = −58.120 eV.

With the second sampling of k the same atoms gave this.

```
   1 F= -.27347134E+04 E0= -.27347134E+04  d E =-.343816E-12  mag=     2.0000
```

There the difference is −2734.7134 − (−2676.5942) = −58.119 eV. The error bar is √(0.001² + 0.006²), which is rounded to 0.01 eV.

Against the pure elements, with E_F = 0, E_f = −58.120 − (−59.029) = 0.91 ± 0.01 eV. It becomes 0.91 − (0.09) = 0.82 eV when F-rich and 0.91 − (−0.68) = 1.59 eV when F-poor.

##### Charge −1

VASP printed this energy after each step of the relaxation, in eV, and then these last iterations.

```
   1 F= -.27288369E+04 E0= -.27288369E+04  d E =-.111677E-13  mag=     1.0000
   1 F= -.27292758E+04 E0= -.27292758E+04  d E =-.272928E+04  mag=     1.0000
   2 F= -.27291450E+04 E0= -.27291450E+04  d E =-.272915E+04  mag=     1.0000
   3 F= -.27293126E+04 E0= -.27293126E+04  d E =-.272931E+04  mag=     1.0000
   4 F= -.27292379E+04 E0= -.27292379E+04  d E =-.272924E+04  mag=     1.0000
   5 F= -.27294786E+04 E0= -.27294786E+04  d E =-.272948E+04  mag=     1.0000
   6 F= -.27291142E+04 E0= -.27291142E+04  d E =-.272911E+04  mag=     1.0000
   7 F= -.27294909E+04 E0= -.27294909E+04  d E =-.272949E+04  mag=     1.0000
   8 F= -.27294626E+04 E0= -.27294626E+04  d E =-.272946E+04  mag=     1.0000
   9 F= -.27295251E+04 E0= -.27295251E+04  d E =-.272953E+04  mag=     1.0000
  10 F= -.27294667E+04 E0= -.27294667E+04  d E =-.272947E+04  mag=     1.0000
  11 F= -.27295312E+04 E0= -.27295312E+04  d E =-.272953E+04  mag=     1.0000
  12 F= -.27295168E+04 E0= -.27295168E+04  d E =-.272952E+04  mag=     1.0000
  13 F= -.27295206E+04 E0= -.27295206E+04  d E =-.272952E+04  mag=     1.0000
  14 F= -.27294937E+04 E0= -.27294937E+04  d E =-.272949E+04  mag=     1.0000
  15 F= -.27295351E+04 E0= -.27295351E+04  d E =-.272954E+04  mag=     1.0000
  16 F= -.27295201E+04 E0= -.27295201E+04  d E =-.272952E+04  mag=     1.0000
  17 F= -.27295284E+04 E0= -.27295284E+04  d E =-.272953E+04  mag=     1.0000
  18 F= -.27294981E+04 E0= -.27294981E+04  d E =-.272950E+04  mag=     1.0000
   1 F= -.27295293E+04 E0= -.27295293E+04  d E =-.672221E-14  mag=     1.0000

       N       E                     dE             d eps       ncg     rms          rms(c)
DAV:   1    -0.272952930015E+04   -0.27295E+04   -0.79391E-04  1440   0.488E-02    0.140E-02
DAV:   2    -0.272952931297E+04   -0.12815E-04   -0.15826E-04  1392   0.334E-02    0.140E-02
DAV:   3    -0.272952932348E+04   -0.10512E-04   -0.79473E-05  1392   0.200E-02
   1 F= -.27295293E+04 E0= -.27295293E+04  d E =-.672221E-14  mag=     1.0000

  free  energy   TOTEN  =     -2729.52932348 eV
  energy  without entropy=    -2729.52932348  energy(sigma->0) =    -2729.52932348
```

It has 1 hole more than the nominal charges would give. It started from PET-MAD's structure, with the bonds round one or two ions bent to hold the extra charge, slightly shaken. In 20 steps F fell by 0.69 eV, E0 ended at −2729.5293 eV, and the largest force ended at 0.153 eV/Å. The cell's moment is 1.00 μB. The relaxation and the second sampling of k took 170 min of wall time on 16 CPU cores.

Its atoms are F 1 to 72, Zr 73 to 102 and Po 103 to 127. These are the relaxed atoms nearest to the defect, and any others that moved far or hold much spin, with the moments that VASP found in their spheres.

| Atom | From the defect (Å) | Offset x, y, z (Å) | Moved (Å) | Moment (μB) |
|---|---|---|---|---|
| Po127 (the defect's) | 0.00 | 0.00 0.00 0.00 |  | 0.23 |
| Po126 | 3.09 | −1.91 −2.00 −1.37 | 0.17 | 0.01 |
| F3 | 3.10 | 0.29 3.02 −0.63 | 0.15 | 0.00 |
| Zr98 | 3.11 | 0.12 −3.00 0.81 | 0.21 | −0.01 |
| Po122 | 3.40 | 2.22 −2.15 −1.42 | 0.17 | 0.00 |
| F2 | 3.49 | −1.77 2.31 −1.93 | 0.04 | 0.00 |
| Po105 | 3.51 | −1.86 −1.53 2.55 | 0.09 | 0.00 |
| Po109 | 3.64 | 2.17 −1.52 2.49 | 0.10 | 0.00 |
| Po104 | 3.68 | −1.81 2.54 1.95 | 0.11 | 0.00 |
| Po116 | 3.79 | 2.04 2.50 1.98 | 0.06 | 0.00 |
| Zr76 | 4.27 | −0.03 3.39 −2.59 | 0.04 | 0.00 |
| F4 | 4.41 | 0.04 1.84 −4.01 | 0.04 | 0.00 |
| F21 | 4.42 | 2.06 2.81 −2.72 | 0.03 | 0.00 |
| Zr73 | 4.74 | 0.18 4.65 0.87 | 0.10 | 0.00 |
| Zr86 | 6.45 | −3.93 −4.42 −2.57 | 0.05 | 0.22 |

These pairs are much closer than any of their kind in the perfect crystal: Po–Po at 3.09 Å.

VASP's levels round the last filled one were these, in eV.

```
 spin component 1
 k-point     1 :       0.2300    0.2700    0.2920
  band No.  band energies     occupation
    628       4.2973      1.00000
    629       4.3399      1.00000
    630       4.3486      1.00000
    631       4.4428      1.00000
    632       4.9666      1.00000
    633       5.0081      1.00000
    634       5.4719      0.00000
    635       5.4994      0.00000
    636       5.5130      0.00000
    637       5.5841      0.00000
    638       5.6266      0.00000
    639       5.6524      0.00000
 spin component 2
 k-point     1 :       0.2300    0.2700    0.2920
  band No.  band energies     occupation
    627       4.2505      1.00000
    628       4.3040      1.00000
    629       4.3511      1.00000
    630       4.3601      1.00000
    631       4.4950      1.00000
    632       5.0809      1.00000
    633       5.4459      0.00000
    634       5.5019      0.00000
    635       5.5258      0.00000
    636       5.5767      0.00000
    637       5.6306      0.00000
    638       5.6539      0.00000
```

The mean potential at the atoms differs from the perfect cell's so that −0.147 eV is added to each, and the perfect cell's highest filled level, 4.241 eV, is taken away. The shares are from VASP's projections on the atoms.

| Spin | Band | Level (eV) | Filling | Atoms spanned | Largest shares |
|---|---|---|---|---|---|
| up | 632 | 0.58 | 1.00 | 6 | Po127 38%, Zr96 8%, Zr82 5% |
| up | 633 | 0.62 | 1.00 | 6.6 | Po127 27%, Zr86 26%, Po126 7% |
| up | 634 | 1.08 | 0.00 | 17.4 | Zr73 13%, Zr78 12%, Zr88 9% |
| down | 631 | 0.11 | 1.00 | 17.4 | Po127 15%, Po105 9%, Zr97 6% |
| down | 632 | 0.69 | 1.00 | 5.7 | Po127 39%, Zr96 10%, Zr82 6% |
| down | 633 | 1.06 | 0.00 | 19.8 | Zr88 10%, Zr73 10%, Zr78 9% |

VASP's potentials at the atoms were these, in eV.

```
       1 -80.7428       2 -80.5129       3 -81.0307       4 -81.3179       5 -81.2536
       6 -81.8229       7 -80.8779       8 -81.5564       9 -80.4103      10 -81.4384
      11 -81.6174      12 -81.2222      13 -80.7004      14 -81.5504      15 -80.8544
      16 -81.2477      17 -82.1640      18 -81.5888      19 -80.8642      20 -81.5748
      21 -80.6303      22 -81.4198      23 -82.1175      24 -81.5762      25 -80.6931
      26 -80.4200      27 -80.8302      28 -81.3455      29 -81.1262      30 -81.8176
      31 -80.8558      32 -81.5883      33 -80.3903      34 -81.4236      35 -81.6324
      36 -81.2379      37 -80.7511      38 -81.5562      39 -80.9035      40 -81.3030
      41 -82.1903      42 -81.5492      43 -80.8816      44 -81.6342      45 -80.4093
      46 -81.4317      47 -82.0775      48 -81.5667      49 -80.7711      50 -80.4384
      51 -80.8237      52 -81.3570      53 -81.1117      54 -81.8112      55 -80.8548
      56 -81.6175      57 -80.3002      58 -81.4041      59 -81.5985      60 -81.2074
      61 -80.6502      62 -81.5802      63 -80.9329      64 -81.3637      65 -82.1493
      66 -81.5815      67 -80.8809      68 -81.6140      69 -80.5791      70 -81.4569
      71 -82.0572      72 -81.5976      73 -85.1494      74 -87.0305      75 -87.5053
      76 -86.8771      77 -86.1488      78 -85.1218      79 -87.0526      80 -87.5115
      81 -86.8353      82 -86.1235      83 -85.0150      84 -87.0632      85 -87.4917
      86 -86.5349      87 -86.1777      88 -85.1699      89 -87.0449      90 -87.5219
      91 -86.8590      92 -86.2003      93 -85.0085      94 -87.0456      95 -87.5051
      96 -86.5905      97 -86.0253      98 -84.8535      99 -87.0881     100 -87.4884
     101 -86.8623     102 -86.1493     103-101.6432     104-101.6320     105-101.4694
     106-101.7935     107-101.5520     108-101.6441     109-101.4816     110-101.4854
     111-101.6345     112-101.5773     113-101.5220     114-101.8067     115-101.5615
     116-101.7224     117-101.5088     118-101.4612     119-101.6059     120-101.5410
     121-101.5451     122-101.7842     123-101.5574     124-101.5671     125-101.4991
     126-101.8056     127-101.4171
```

The point-charge model gives +0.094 eV for the images. Beyond 6.97 Å the 55 far atoms' potentials differ from the model's by −0.171 V, with a scatter of 0.029 V. So E_corr = 0.094 − (−1)(−0.171) = −0.076 eV.

E_defect − E_perfect = −2729.5293 − (−2676.5942) = −52.935 eV.

With the second sampling of k the same atoms gave this.

```
   1 F= -.27295250E+04 E0= -.27295250E+04  d E =-.142564E-13  mag=     1.0000
```

There the difference is −2729.5250 − (−2676.5942) = −52.931 eV. The error bar is √(0.004² + 0.029² + 0.012²), which is rounded to 0.03 eV.

Against the pure elements, with E_F = 0, E_f = −52.935 + (−0.076) − (−59.029) + (−1)(4.442) = 1.58 ± 0.03 eV. It becomes 1.58 − (0.09) = 1.49 eV when F-rich and 1.58 − (−0.68) = 2.26 eV when F-poor.

##### Charge −2

VASP printed this energy after each step of the relaxation, in eV, and then these last iterations.

```
   1 F= -.27236594E+04 E0= -.27236594E+04  d E =-.653035E-04
   1 F= -.27235536E+04 E0= -.27235536E+04  d E =-.272355E+04
   2 F= -.27239623E+04 E0= -.27239623E+04  d E =-.272396E+04
   3 F= -.27237527E+04 E0= -.27237527E+04  d E =-.272375E+04
   4 F= -.27240508E+04 E0= -.27240508E+04  d E =-.272405E+04
   5 F= -.27239628E+04 E0= -.27239628E+04  d E =-.272396E+04
   6 F= -.27240852E+04 E0= -.27240852E+04  d E =-.272409E+04
   7 F= -.27240575E+04 E0= -.27240575E+04  d E =-.272406E+04
   8 F= -.27241006E+04 E0= -.27241006E+04  d E =-.272410E+04
   9 F= -.27240966E+04 E0= -.27240966E+04  d E =-.272410E+04
  10 F= -.27241041E+04 E0= -.27241041E+04  d E =-.272410E+04
  11 F= -.27240974E+04 E0= -.27240974E+04  d E =-.272410E+04
  12 F= -.27241074E+04 E0= -.27241074E+04  d E =-.272411E+04
  13 F= -.27240970E+04 E0= -.27240970E+04  d E =-.272410E+04
  14 F= -.27241098E+04 E0= -.27241098E+04  d E =-.272411E+04
  15 F= -.27240961E+04 E0= -.27240961E+04  d E =-.272410E+04
  16 F= -.27241112E+04 E0= -.27241112E+04  d E =-.272411E+04
  17 F= -.27241037E+04 E0= -.27241037E+04  d E =-.272410E+04
  18 F= -.27241124E+04 E0= -.27241124E+04  d E =-.272411E+04
  19 F= -.27241083E+04 E0= -.27241083E+04  d E =-.272411E+04
   1 F= -.27241120E+04 E0= -.27241120E+04  d E =-.243833E-12

       N       E                     dE             d eps       ncg     rms          rms(c)
...
DAV:   3    -0.272411360128E+04    0.61204E-01   -0.67111E-01  1528   0.185E+00    0.270E+00
DAV:   4    -0.272411968208E+04   -0.60808E-02   -0.39255E-01  1768   0.128E+00    0.153E+00
DAV:   5    -0.272411224338E+04    0.74387E-02   -0.12203E-01  1688   0.714E-01    0.547E-01
DAV:   6    -0.272411249155E+04   -0.24817E-03   -0.18891E-02  1728   0.408E-01    0.355E-01
DAV:   7    -0.272411210649E+04    0.38506E-03   -0.42944E-03  1368   0.164E-01    0.209E-01
DAV:   8    -0.272411199370E+04    0.11278E-03   -0.10626E-03   904   0.103E-01
   1 F= -.27241120E+04 E0= -.27241120E+04  d E =-.243833E-12

  free  energy   TOTEN  =     -2724.11199370 eV
  energy  without entropy=    -2724.11199370  energy(sigma->0) =    -2724.11199370
```

It started from PET-MAD's structure, slightly shaken. In 21 steps F fell by 0.45 eV, E0 ended at −2724.1120 eV, and the largest force ended at 0.030 eV/Å. Its electrons are even in number, and this run had no unpaired spins. The relaxation and the second sampling of k took 68 min of wall time on 16 CPU cores.

Its atoms are F 1 to 72, Zr 73 to 102 and Po 103 to 127. These are the relaxed atoms nearest to the defect, and any others that moved far.

| Atom | From the defect (Å) | Offset x, y, z (Å) | Moved (Å) |
|---|---|---|---|
| Po127 (the defect's) | 0.00 | 0.00 0.00 0.00 |  |
| F3 | 3.06 | 0.18 2.98 −0.68 | 0.14 |
| Zr98 | 3.12 | 0.01 −3.04 0.74 | 0.21 |
| Po126 | 3.25 | −2.10 −2.04 −1.39 | 0.22 |
| Po122 | 3.37 | 2.09 −2.18 −1.49 | 0.16 |
| F2 | 3.55 | −1.88 2.27 −1.98 | 0.03 |
| Po105 | 3.55 | −1.99 −1.58 2.48 | 0.10 |
| Po109 | 3.57 | 2.08 −1.58 2.43 | 0.11 |
| Po104 | 3.64 | −1.92 2.45 1.89 | 0.07 |
| Po116 | 3.68 | 1.95 2.44 1.95 | 0.04 |
| Zr76 | 4.27 | −0.13 3.35 −2.64 | 0.02 |
| F21 | 4.39 | 1.95 2.77 −2.78 | 0.03 |
| F4 | 4.46 | −0.07 1.80 −4.08 | 0.04 |
| Zr73 | 4.66 | 0.08 4.59 0.83 | 0.07 |

VASP's levels round the last filled one were these, in eV.

```
 k-point     1 :       0.2300    0.2700    0.2920
  band No.  band energies     occupation
    628       4.3097      2.00000
    629       4.3522      2.00000
    630       4.3679      2.00000
    631       4.5251      2.00000
    632       5.1170      2.00000
    633       5.2548      2.00000
    634       5.4663      0.00000
    635       5.5001      0.00000
    636       5.5350      0.00000
    637       5.5751      0.00000
    638       5.6271      0.00000
    639       5.6430      0.00000
```

The mean potential at the atoms differs from the perfect cell's so that −0.153 eV is added to each, and the perfect cell's highest filled level, 4.241 eV, is taken away. The shares are from VASP's projections on the atoms.

| Band | Level (eV) | Filling | Atoms spanned | Largest shares |
|---|---|---|---|---|
| 631 | 0.13 | 1.00 | 15 | Po127 18%, Po105 9%, Zr97 7% |
| 632 | 0.72 | 1.00 | 6.3 | Po127 36%, Zr96 10%, Zr82 7% |
| 633 | 0.86 | 1.00 | 9.4 | Po127 27%, Zr86 13%, Zr83 6% |
| 634 | 1.07 | 0.00 | 13.2 | Zr73 17%, Zr78 12%, Zr88 11% |

The defect, or an ion beside it, has given up one or more of the electrons that its nominal charge would keep. The orbital that holds the electron, or part of it, spans 9.4 atoms and lies near the conduction band's edge, so the electron has gone to the band. From this start the defect doesn't localise that carrier, so this isn't counted as a charge state of its own. The carrier is taken as free, which leaves out any weaker binding.

Another start, started in void 1, away from the host's anions, ended at nearly the same energy, in 99 min of wall time on 16 CPU cores.

```
1 F= -.27241013E+04 E0= -.27241013E+04  d E =-.438137E-11
```

##### Its transition levels

Its lowest states cross where E_F = (1.58 − (0.91))/1 = 0.67 eV, from 0 to −1.

#### The Po-on-F antisite, on site F15

##### Charge +1

VASP printed this energy after each step of the relaxation, in eV, and then these last iterations.

```
   1 F= -.27221630E+04 E0= -.27221630E+04  d E =-.994987E-41  mag=     0.0000
   1 F= -.27276910E+04 E0= -.27276910E+04  d E =-.272769E+04  mag=    -0.0000
   2 F= -.27291902E+04 E0= -.27291902E+04  d E =-.272919E+04  mag=    -0.0000
   3 F= -.27303693E+04 E0= -.27303693E+04  d E =-.273037E+04  mag=    -0.0000
   4 F= -.27311830E+04 E0= -.27311830E+04  d E =-.273118E+04  mag=    -0.0000
   5 F= -.27315496E+04 E0= -.27315496E+04  d E =-.273155E+04  mag=    -0.0000
   6 F= -.27315722E+04 E0= -.27315722E+04  d E =-.273157E+04  mag=    -0.0000
   7 F= -.27316207E+04 E0= -.27316207E+04  d E =-.273162E+04  mag=    -0.0000
   8 F= -.27315996E+04 E0= -.27315996E+04  d E =-.273160E+04  mag=     0.0000
   9 F= -.27318746E+04 E0= -.27318746E+04  d E =-.273187E+04  mag=    -0.0000
  10 F= -.27316469E+04 E0= -.27316469E+04  d E =-.273165E+04  mag=    -0.0000
  11 F= -.27319781E+04 E0= -.27319781E+04  d E =-.273198E+04  mag=     0.0000
  12 F= -.27318611E+04 E0= -.27318611E+04  d E =-.273186E+04  mag=    -0.0000
  13 F= -.27320116E+04 E0= -.27320116E+04  d E =-.273201E+04  mag=     0.0000
  14 F= -.27319684E+04 E0= -.27319684E+04  d E =-.273197E+04  mag=    -0.0000
  15 F= -.27320428E+04 E0= -.27320428E+04  d E =-.273204E+04  mag=     0.0000
  16 F= -.27320188E+04 E0= -.27320188E+04  d E =-.273202E+04  mag=    -0.0000
  17 F= -.27320633E+04 E0= -.27320633E+04  d E =-.273206E+04  mag=     0.0000
  18 F= -.27320388E+04 E0= -.27320388E+04  d E =-.273204E+04  mag=    -0.0000
  19 F= -.27320846E+04 E0= -.27320846E+04  d E =-.273208E+04  mag=     0.0000
  20 F= -.27320575E+04 E0= -.27320575E+04  d E =-.273206E+04  mag=     0.0000
  21 F= -.27321014E+04 E0= -.27321014E+04  d E =-.273210E+04  mag=     0.0000
  22 F= -.27321028E+04 E0= -.27321028E+04  d E =-.273210E+04  mag=     0.0000
  23 F= -.27320982E+04 E0= -.27320982E+04  d E =-.273210E+04  mag=    -0.0000
  24 F= -.27321211E+04 E0= -.27321211E+04  d E =-.273212E+04  mag=     0.0000
  25 F= -.27320983E+04 E0= -.27320983E+04  d E =-.273210E+04  mag=    -0.0000
  26 F= -.27321353E+04 E0= -.27321353E+04  d E =-.273214E+04  mag=    -0.0000
  27 F= -.27321260E+04 E0= -.27321260E+04  d E =-.273213E+04  mag=    -0.0000
  28 F= -.27321446E+04 E0= -.27321446E+04  d E =-.273214E+04  mag=     0.0000
  29 F= -.27321208E+04 E0= -.27321208E+04  d E =-.273212E+04  mag=     0.0000
  30 F= -.27321508E+04 E0= -.27321508E+04  d E =-.273215E+04  mag=    -0.0000
  31 F= -.27321411E+04 E0= -.27321411E+04  d E =-.273214E+04  mag=     0.0000
  32 F= -.27321523E+04 E0= -.27321523E+04  d E =-.273215E+04  mag=    -0.0000
  33 F= -.27321184E+04 E0= -.27321184E+04  d E =-.273212E+04  mag=    -0.0000
  34 F= -.27321590E+04 E0= -.27321590E+04  d E =-.273216E+04  mag=     0.0000
  35 F= -.27321391E+04 E0= -.27321391E+04  d E =-.273214E+04  mag=    -0.0000
   1 F= -.27321401E+04 E0= -.27321401E+04  d E =-.591932E-15  mag=     0.0000
   1 F= -.27321606E+04 E0= -.27321606E+04  d E =-.150268E-17  mag=    -0.0000

       N       E                     dE             d eps       ncg     rms          rms(c)
DAV:   1    -0.273216061099E+04   -0.27322E+04   -0.75353E-04  1440   0.545E-02    0.163E-02
DAV:   2    -0.273216062401E+04   -0.13030E-04   -0.16849E-04  1408   0.345E-02    0.178E-02
DAV:   3    -0.273216062960E+04   -0.55844E-05   -0.80268E-05  1312   0.203E-02
   1 F= -.27321606E+04 E0= -.27321606E+04  d E =-.150268E-17  mag=    -0.0000

  free  energy   TOTEN  =     -2732.16062960 eV
  energy  without entropy=    -2732.16062960  energy(sigma->0) =    -2732.16062960
```

It has 2 holes more than the nominal charges would give. It started from the perfect crystal's positions, with the bonds round one or two ions bent to hold the extra charge, slightly shaken. In 38 steps F fell by 10.00 eV, E0 ended at −2732.1606 eV, and the largest force ended at 0.090 eV/Å. The cell's moment is 0.00 μB. The relaxation and the second sampling of k took 424 min of wall time on 16 CPU cores.

Its atoms are F 1 to 71, Zr 72 to 101 and Po 102 to 126. These are the relaxed atoms nearest to the defect, and any others that moved far or hold much spin, with the moments that VASP found in their spheres.

| Atom | From the defect (Å) | Offset x, y, z (Å) | Moved (Å) | Moment (μB) |
|---|---|---|---|---|
| Po102 (the defect's) | 0.00 | 0.00 0.00 0.00 | 1.39 | 0.00 |
| F2 | 2.83 | 2.14 0.64 −1.73 | 0.08 | 0.00 |
| Po108 | 3.00 | −2.04 0.71 2.09 | 0.38 | 0.00 |
| Zr80 | 3.01 | 0.37 1.77 −2.40 | 0.05 | 0.00 |
| Zr77 | 3.10 | 0.27 2.87 1.14 | 0.17 | 0.00 |
| Po104 | 3.41 | 2.39 0.88 2.26 | 0.28 | 0.00 |
| F68 | 3.45 | −1.82 1.27 −2.65 | 0.16 | 0.00 |
| F50 | 3.84 | −3.57 1.32 −0.51 | 0.11 | 0.00 |
| F15 | 3.85 | 0.30 0.23 −3.83 | 0.05 | 0.00 |
| Po114 | 4.22 | −1.71 −3.68 −1.16 | 0.02 | 0.00 |
| Po126 | 4.32 | 2.17 −3.56 −1.11 | 0.08 | 0.00 |
| Po110 | 4.37 | −1.55 3.95 −1.04 | 0.24 | 0.00 |
| Po125 | 4.45 | −1.71 −3.13 2.67 | 0.03 | 0.00 |
| F3 | 4.46 | 4.24 1.29 −0.43 | 0.04 | 0.00 |

These pairs are much closer than any of their kind in the perfect crystal: Po–Po at 3.00 Å.

VASP's levels round the last filled one were these, in eV. The second spin's were the same.

```
 spin component 1
 k-point     1 :       0.2300    0.2700    0.2920
  band No.  band energies     occupation
    623       4.0923      1.00000
    624       4.1122      1.00000
    625       4.1784      1.00000
    626       4.1975      1.00000
    627       4.3022      1.00000
    628       4.4550      1.00000
    629       4.9569      0.00000
    630       5.2879      0.00000
    631       5.4536      0.00000
    632       5.5175      0.00000
    633       5.5417      0.00000
    634       5.6271      0.00000
```

The mean potential at the atoms differs from the perfect cell's so that −0.126 eV is added to each, and the perfect cell's highest filled level, 4.241 eV, is taken away. The shares are from VASP's projections on the atoms.

| Band | Level (eV) | Filling | Atoms spanned | Largest shares |
|---|---|---|---|---|
| 628 | 0.09 | 1.00 | 22.1 | Po102 10%, Po104 10%, Zr81 7% |
| 629 | 0.59 | 0.00 | 10.1 | Po102 20%, Zr76 18%, Zr92 9% |
| 630 | 0.92 | 0.00 | 10.4 | Zr77 22%, Zr80 14%, Zr76 9% |

VASP's potentials at the atoms were these, in eV.

```
       1 -80.6981       2 -80.5370       3 -80.8709       4 -81.3256       5 -81.2121
       6 -81.7138       7 -80.8208       8 -81.6079       9 -80.3479      10 -81.4083
      11 -81.5414      12 -81.1875      13 -80.6836      14 -81.5670      15 -81.2028
      16 -82.2562      17 -81.5204      18 -80.8823      19 -81.6385      20 -80.5409
      21 -81.3824      22 -82.1576      23 -81.6051      24 -80.7538      25 -80.4433
      26 -80.9157      27 -81.3589      28 -81.1740      29 -81.7511      30 -80.8246
      31 -81.6377      32 -80.3831      33 -81.3777      34 -81.5667      35 -81.2058
      36 -80.6869      37 -81.5216      38 -80.9021      39 -81.2905      40 -82.1674
      41 -81.5108      42 -80.8030      43 -81.6005      44 -80.6225      45 -81.4142
      46 -82.0762      47 -81.5615      48 -80.7175      49 -80.4911      50 -81.0253
      51 -81.3863      52 -81.1982      53 -81.7213      54 -80.8196      55 -81.5362
      56 -80.4456      57 -81.4213      58 -81.4875      59 -81.2110      60 -80.5692
      61 -81.5814      62 -80.9537      63 -81.3546      64 -82.1657      65 -81.5096
      66 -80.7883      67 -81.5925      68 -80.4068      69 -81.3879      70 -82.1567
      71 -81.5486      72 -85.1305      73 -87.0931      74 -87.4672      75 -86.9005
      76 -86.4749      77 -85.1094      78 -87.0934      79 -87.4799      80 -86.5057
      81 -86.0867      82 -85.1786      83 -87.0145      84 -87.5058      85 -86.8936
      86 -86.1966      87 -85.1840      88 -87.0359      89 -87.4676      90 -86.8852
      91 -86.1941      92 -85.2768      93 -87.1131      94 -87.4487      95 -86.8951
      96 -86.2123      97 -85.1957      98 -87.0386      99 -87.3976     100 -86.9151
     101 -86.2758     102-102.4428     103-101.6483     104-101.7819     105-101.5215
     106-101.9111     107-101.5487     108-102.5562     109-101.5457     110-101.6534
     111-101.5785     112-101.6005     113-101.6491     114-101.8145     115-101.5173
     116-101.6747     117-101.5310     118-101.4580     119-101.6311     120-101.8432
     121-101.5037     122-101.8508     123-101.6295     124-101.6982     125-101.5096
     126-101.5019
```

The point-charge model gives +0.094 eV for the images. Beyond 6.97 Å the 66 far atoms' potentials differ from the model's by −0.100 V, with a scatter of 0.038 V. So E_corr = 0.094 − (+1)(−0.100) = +0.195 eV.

E_defect − E_perfect = −2732.1606 − (−2676.5942) = −55.566 eV.

With the second sampling of k the same atoms gave this.

```
   1 F= -.27321728E+04 E0= -.27321728E+04  d E =-.246379E-11  mag=     0.0000
```

There the difference is −2732.1728 − (−2676.5942) = −55.579 eV. The error bar is √(0.012² + 0.038² + 0.021²), which is rounded to 0.05 eV.

Against the pure elements, with E_F = 0, E_f = −55.566 + (0.195) − (−59.029) + (−2.857) + (+1)(4.442) = 5.24 ± 0.05 eV. It becomes 5.24 − (0.09) + (−4.41) = 0.74 eV when F-rich and 5.24 − (−0.68) + (−4.80) = 1.13 eV when F-poor.

##### Charge 0

VASP printed this energy after each step of the relaxation, in eV, and then these last iterations.

```
   1 F= -.27269034E+04 E0= -.27269034E+04  d E =-.511123E-59  mag=     1.0000
   1 F= -.27270136E+04 E0= -.27270136E+04  d E =-.272701E+04  mag=     1.0000
   2 F= -.27273100E+04 E0= -.27273100E+04  d E =-.272731E+04  mag=     1.0000
   3 F= -.27272693E+04 E0= -.27272693E+04  d E =-.272727E+04  mag=     1.0000
   4 F= -.27274392E+04 E0= -.27274392E+04  d E =-.272744E+04  mag=     1.0000
   5 F= -.27271591E+04 E0= -.27271591E+04  d E =-.272716E+04  mag=     1.0000
   6 F= -.27274551E+04 E0= -.27274551E+04  d E =-.272746E+04  mag=     1.0000
   7 F= -.27274323E+04 E0= -.27274323E+04  d E =-.272743E+04  mag=     1.0000
   8 F= -.27274689E+04 E0= -.27274689E+04  d E =-.272747E+04  mag=     1.0000
   9 F= -.27274282E+04 E0= -.27274282E+04  d E =-.272743E+04  mag=     1.0000
  10 F= -.27274766E+04 E0= -.27274766E+04  d E =-.272748E+04  mag=     1.0000
  11 F= -.27274296E+04 E0= -.27274296E+04  d E =-.272743E+04  mag=     1.0000
  12 F= -.27274785E+04 E0= -.27274785E+04  d E =-.272748E+04  mag=     1.0000
  13 F= -.27274541E+04 E0= -.27274541E+04  d E =-.272745E+04  mag=     1.0000
  14 F= -.27274742E+04 E0= -.27274742E+04  d E =-.272747E+04  mag=     1.0000
  15 F= -.27274721E+04 E0= -.27274721E+04  d E =-.272747E+04  mag=     1.0000
  16 F= -.27274645E+04 E0= -.27274645E+04  d E =-.272746E+04  mag=     1.0000
  17 F= -.27274661E+04 E0= -.27274661E+04  d E =-.272747E+04  mag=     1.0000
   1 F= -.27274672E+04 E0= -.27274672E+04  d E =-.292914E-11  mag=     1.0000

       N       E                     dE             d eps       ncg     rms          rms(c)
DAV:   1    -0.272746722428E+04   -0.27275E+04   -0.85689E-05  1408   0.141E-02    0.796E-03
DAV:   2    -0.272746722114E+04    0.31427E-05   -0.24789E-05  1360   0.124E-02    0.767E-03
DAV:   3    -0.272746722393E+04   -0.27929E-05   -0.14577E-05  1352   0.758E-03
   1 F= -.27274672E+04 E0= -.27274672E+04  d E =-.292914E-11  mag=     1.0000

  free  energy   TOTEN  =     -2727.46722393 eV
  energy  without entropy=    -2727.46722393  energy(sigma->0) =    -2727.46722393
```

It has 1 hole more than the nominal charges would give. It started from PET-MAD's structure, with the bonds round one or two ions bent to hold the extra charge, slightly shaken. In 19 steps F fell by 0.56 eV, E0 ended at −2727.4672 eV, and the largest force ended at 0.124 eV/Å. The cell's moment is 1.00 μB. The relaxation and the second sampling of k took 129 min of wall time on 16 CPU cores.

Its atoms are F 1 to 71, Zr 72 to 101 and Po 102 to 126. These are the relaxed atoms nearest to the defect, and any others that moved far or hold much spin, with the moments that VASP found in their spheres.

| Atom | From the defect (Å) | Offset x, y, z (Å) | Moved (Å) | Moment (μB) |
|---|---|---|---|---|
| Po102 (the defect's) | 0.00 | 0.00 0.00 0.00 | 1.44 | 0.31 |
| F2 | 2.90 | 2.31 0.74 −1.60 | 0.15 | 0.02 |
| Zr80 | 2.92 | 0.44 1.84 −2.23 | 0.05 | −0.02 |
| Zr77 | 3.22 | 0.24 2.93 1.32 | 0.19 | 0.01 |
| Po108 | 3.23 | −1.90 0.92 2.44 | 0.24 | 0.02 |
| F68 | 3.32 | −1.77 1.33 −2.47 | 0.15 | 0.00 |
| Po104 | 3.47 | 2.36 0.94 2.37 | 0.20 | 0.01 |
| F15 | 3.73 | 0.37 0.33 −3.70 | 0.07 | 0.00 |
| F50 | 3.78 | −3.50 1.39 −0.28 | 0.05 | 0.00 |
| Po114 | 4.10 | −1.69 −3.60 −0.98 | 0.01 | 0.00 |
| Po126 | 4.24 | 2.19 −3.52 −0.92 | 0.04 | 0.00 |
| Po110 | 4.39 | −1.55 4.01 −0.87 | 0.24 | 0.00 |
| Po125 | 4.46 | −1.67 −3.01 2.84 | 0.01 | 0.00 |
| F3 | 4.57 | 4.33 1.42 −0.27 | 0.06 | 0.00 |

VASP's levels round the last filled one were these, in eV.

```
 spin component 1
 k-point     1 :       0.2300    0.2700    0.2920
  band No.  band energies     occupation
    624       4.0940      1.00000
    625       4.1479      1.00000
    626       4.1827      1.00000
    627       4.3062      1.00000
    628       4.3939      1.00000
    629       4.4440      1.00000
    630       5.3006      0.00000
    631       5.4320      0.00000
    632       5.4672      0.00000
    633       5.5019      0.00000
    634       5.5868      0.00000
    635       5.6531      0.00000
 spin component 2
 k-point     1 :       0.2300    0.2700    0.2920
  band No.  band energies     occupation
    623       4.1095      1.00000
    624       4.1325      1.00000
    625       4.1730      1.00000
    626       4.1941      1.00000
    627       4.3125      1.00000
    628       4.4723      1.00000
    629       5.0410      0.00000
    630       5.3228      0.00000
    631       5.4542      0.00000
    632       5.4998      0.00000
    633       5.5293      0.00000
    634       5.5976      0.00000
```

The mean potential at the atoms differs from the perfect cell's so that −0.136 eV is added to each, and the perfect cell's highest filled level, 4.241 eV, is taken away. The shares are from VASP's projections on the atoms.

| Spin | Band | Level (eV) | Filling | Atoms spanned | Largest shares |
|---|---|---|---|---|---|
| up | 629 | 0.07 | 1.00 | 16.4 | Po102 16%, Zr76 10%, Po108 10% |
| up | 630 | 0.92 | 0.00 | 11.5 | Zr77 21%, Zr92 11%, Zr80 9% |
| down | 628 | 0.10 | 1.00 | 21.3 | Po102 11%, Zr80 9%, Po104 8% |
| down | 629 | 0.66 | 0.00 | 7.1 | Po102 34%, Zr76 9%, Zr92 7% |
| down | 630 | 0.95 | 0.00 | 11 | Zr77 22%, Zr92 11%, Zr80 9% |

E_defect − E_perfect = −2727.4672 − (−2676.5942) = −50.873 eV.

With the second sampling of k the same atoms gave this.

```
   1 F= -.27274728E+04 E0= -.27274728E+04  d E =-.105900E-13  mag=     1.0000
```

There the difference is −2727.4727 − (−2676.5942) = −50.879 eV. The error bar is √(0.006² + 0.017²), which is rounded to 0.02 eV.

Against the pure elements, with E_F = 0, E_f = −50.873 − (−59.029) + (−2.857) = 5.30 ± 0.02 eV. It becomes 5.30 − (0.09) + (−4.41) = 0.80 eV when F-rich and 5.30 − (−0.68) + (−4.80) = 1.18 eV when F-poor.

##### Charge −1

VASP printed this energy after each step of the relaxation, in eV, and then these last iterations.

```
   1 F= -.27112362E+04 E0= -.27112362E+04  d E =-.288764E-34
   1 F= -.27174712E+04 E0= -.27174712E+04  d E =-.271747E+04
   2 F= -.27190967E+04 E0= -.27190967E+04  d E =-.271910E+04
   3 F= -.27204046E+04 E0= -.27204046E+04  d E =-.272040E+04
   4 F= -.27212990E+04 E0= -.27212990E+04  d E =-.272130E+04
   5 F= -.27219014E+04 E0= -.27219014E+04  d E =-.272190E+04
   6 F= -.27220413E+04 E0= -.27220413E+04  d E =-.272204E+04
   7 F= -.27220474E+04 E0= -.27220474E+04  d E =-.272205E+04
   8 F= -.27221354E+04 E0= -.27221354E+04  d E =-.272214E+04
   9 F= -.27220398E+04 E0= -.27220398E+04  d E =-.272204E+04
  10 F= -.27223315E+04 E0= -.27223315E+04  d E =-.272233E+04
  11 F= -.27222486E+04 E0= -.27222486E+04  d E =-.272225E+04
  12 F= -.27224033E+04 E0= -.27224033E+04  d E =-.272240E+04
  13 F= -.27223636E+04 E0= -.27223636E+04  d E =-.272236E+04
  14 F= -.27224395E+04 E0= -.27224395E+04  d E =-.272244E+04
  15 F= -.27224151E+04 E0= -.27224151E+04  d E =-.272242E+04
  16 F= -.27224622E+04 E0= -.27224622E+04  d E =-.272246E+04
  17 F= -.27224630E+04 E0= -.27224630E+04  d E =-.272246E+04
  18 F= -.27224788E+04 E0= -.27224788E+04  d E =-.272248E+04
  19 F= -.27224821E+04 E0= -.27224821E+04  d E =-.272248E+04
  20 F= -.27225024E+04 E0= -.27225024E+04  d E =-.272250E+04
  21 F= -.27224910E+04 E0= -.27224910E+04  d E =-.272249E+04
  22 F= -.27225142E+04 E0= -.27225142E+04  d E =-.272251E+04
  23 F= -.27225029E+04 E0= -.27225029E+04  d E =-.272250E+04
  24 F= -.27225311E+04 E0= -.27225311E+04  d E =-.272253E+04
  25 F= -.27225157E+04 E0= -.27225157E+04  d E =-.272252E+04
  26 F= -.27225343E+04 E0= -.27225343E+04  d E =-.272253E+04
  27 F= -.27225158E+04 E0= -.27225158E+04  d E =-.272252E+04
  28 F= -.27225385E+04 E0= -.27225385E+04  d E =-.272254E+04
  29 F= -.27225256E+04 E0= -.27225256E+04  d E =-.272253E+04
  30 F= -.27225401E+04 E0= -.27225401E+04  d E =-.272254E+04
  31 F= -.27225294E+04 E0= -.27225294E+04  d E =-.272253E+04
  32 F= -.27225411E+04 E0= -.27225411E+04  d E =-.272254E+04
  33 F= -.27225358E+04 E0= -.27225358E+04  d E =-.272254E+04
  34 F= -.27225417E+04 E0= -.27225417E+04  d E =-.272254E+04
   1 F= -.27225399E+04 E0= -.27225399E+04  d E =-.235359E-16

       N       E                     dE             d eps       ncg     rms          rms(c)
...
DAV:   3    -0.272253513064E+04    0.14182E+00   -0.58527E-01  1536   0.228E+00    0.246E+00
DAV:   4    -0.272254007420E+04   -0.49436E-02   -0.30345E-01  1712   0.174E+00    0.927E-01
DAV:   5    -0.272253999479E+04    0.79411E-04   -0.72001E-02  1808   0.828E-01    0.787E-01
DAV:   6    -0.272254040608E+04   -0.41130E-03   -0.10651E-02  1736   0.263E-01    0.453E-01
DAV:   7    -0.272253976108E+04    0.64500E-03   -0.27612E-03  1256   0.210E-01    0.240E-01
DAV:   8    -0.272253992268E+04   -0.16159E-03   -0.19487E-03  1152   0.106E-01
   1 F= -.27225399E+04 E0= -.27225399E+04  d E =-.235359E-16

  free  energy   TOTEN  =     -2722.53992268 eV
  energy  without entropy=    -2722.53992268  energy(sigma->0) =    -2722.53992268
```

At this charge every ion could keep its nominal one. It started from the perfect crystal's positions, slightly shaken. In 36 steps F fell by 11.30 eV, E0 ended at −2722.5399 eV, and the largest force ended at 0.054 eV/Å. Its electrons are even in number, and this run had no unpaired spins. The relaxation and the second sampling of k took 106 min of wall time on 16 CPU cores.

Its atoms are F 1 to 71, Zr 72 to 101 and Po 102 to 126. These are the relaxed atoms nearest to the defect, and any others that moved far.

| Atom | From the defect (Å) | Offset x, y, z (Å) | Moved (Å) |
|---|---|---|---|
| Po102 (the defect's) | 0.00 | 0.00 0.00 0.00 | 1.50 |
| Zr80 | 2.85 | 0.52 1.85 −2.10 | 0.11 |
| F2 | 3.01 | 2.47 0.78 −1.53 | 0.24 |
| Po108 | 3.28 | −1.81 1.00 2.55 | 0.24 |
| Zr77 | 3.29 | 0.29 2.97 1.38 | 0.20 |
| F68 | 3.30 | −1.70 1.41 −2.44 | 0.20 |
| Po104 | 3.55 | 2.40 0.99 2.42 | 0.15 |
| F15 | 3.68 | 0.45 0.39 −3.63 | 0.09 |
| F50 | 3.72 | −3.41 1.46 −0.20 | 0.05 |
| Po114 | 3.96 | −1.60 −3.51 −0.90 | 0.02 |
| Po126 | 4.25 | 2.28 −3.48 −0.85 | 0.03 |
| Po110 | 4.41 | −1.49 4.07 −0.81 | 0.23 |
| Po125 | 4.44 | −1.58 −2.95 2.91 | 0.01 |
| F9 | 4.60 | 2.29 2.18 −3.34 | 0.04 |

VASP's levels round the last filled one were these, in eV.

```
 k-point     1 :       0.2300    0.2700    0.2920
  band No.  band energies     occupation
    624       4.1415      2.00000
    625       4.1558      2.00000
    626       4.1989      2.00000
    627       4.3275      2.00000
    628       4.4854      2.00000
    629       4.8339      2.00000
    630       5.3367      0.00000
    631       5.4467      0.00000
    632       5.4747      0.00000
    633       5.5052      0.00000
    634       5.5655      0.00000
    635       5.6256      0.00000
```

The mean potential at the atoms differs from the perfect cell's so that −0.131 eV is added to each, and the perfect cell's highest filled level, 4.241 eV, is taken away. The shares are from VASP's projections on the atoms.

| Band | Level (eV) | Filling | Atoms spanned | Largest shares |
|---|---|---|---|---|
| 628 | 0.11 | 1.00 | 19.1 | Po102 14%, Zr80 11%, Po104 6% |
| 629 | 0.46 | 1.00 | 5.6 | Po102 40%, Zr76 8%, Zr92 5% |
| 630 | 0.97 | 0.00 | 11.8 | Zr77 20%, Zr92 12%, Zr76 8% |

VASP's potentials at the atoms were these, in eV.

```
       1 -80.7764       2 -80.3134       3 -80.8102       4 -81.3589       5 -81.2159
       6 -81.8114       7 -80.8833       8 -81.6538       9 -80.1333      10 -81.4643
      11 -81.6329      12 -80.9573      13 -80.6453      14 -81.5795      15 -81.1839
      16 -82.2097      17 -81.5826      18 -80.9056      19 -81.6266      20 -80.6234
      21 -81.3628      22 -82.1614      23 -81.5760      24 -80.7890      25 -80.4637
      26 -80.9618      27 -81.4266      28 -81.2347      29 -81.8336      30 -80.8569
      31 -81.5459      32 -80.4283      33 -81.4405      34 -81.6262      35 -81.2672
      36 -80.6654      37 -81.6085      38 -80.9364      39 -81.3050      40 -82.2367
      41 -81.5999      42 -80.8998      43 -81.5223      44 -80.5857      45 -81.4673
      46 -82.1504      47 -81.6158      48 -80.7479      49 -80.4322      50 -80.8662
      51 -81.3329      52 -81.1929      53 -81.8086      54 -80.9107      55 -81.6043
      56 -80.3986      57 -81.4502      58 -81.5892      59 -81.2299      60 -80.6779
      61 -81.6217      62 -80.9014      63 -81.3346      64 -82.2359      65 -81.5823
      66 -80.8654      67 -81.6462      68 -80.2770      69 -81.4779      70 -82.1377
      71 -81.6306      72 -85.1258      73 -87.1002      74 -87.5198      75 -86.7361
      76 -86.0494      77 -84.9525      78 -87.0665      79 -87.4827      80 -86.0243
      81 -86.0896      82 -85.1785      83 -87.0667      84 -87.5405      85 -86.8726
      86 -86.2027      87 -85.1866      88 -87.1031      89 -87.5018      90 -86.8699
      91 -86.2595      92 -85.0928      93 -87.0847      94 -87.5124      95 -86.8271
      96 -86.2286      97 -85.1601      98 -87.0901      99 -87.4638     100 -86.8533
     101 -86.2284     102-101.1732     103-101.6218     104-101.7071     105-101.5840
     106-101.8404     107-101.6294     108-101.8625     109-101.5602     110-101.5725
     111-101.6763     112-101.6725     113-101.5141     114-101.8717     115-101.6075
     116-101.7235     117-101.5027     118-101.4775     119-101.6652     120-101.6718
     121-101.5730     122-101.8206     123-101.6509     124-101.7317     125-101.5665
     126-101.5357
```

The point-charge model gives +0.094 eV for the images. Beyond 6.97 Å the 63 far atoms' potentials differ from the model's by −0.140 V, with a scatter of 0.030 V. So E_corr = 0.094 − (−1)(−0.140) = −0.046 eV.

E_defect − E_perfect = −2722.5399 − (−2676.5942) = −45.946 eV.

With the second sampling of k the same atoms gave this.

```
   1 F= -.27225390E+04 E0= -.27225390E+04  d E =-.439949E-48
```

There the difference is −2722.5390 − (−2676.5942) = −45.945 eV. The error bar is √(0.001² + 0.030² + 0.004²), which is rounded to 0.03 eV.

Against the pure elements, with E_F = 0, E_f = −45.946 + (−0.046) − (−59.029) + (−2.857) + (−1)(4.442) = 5.74 ± 0.03 eV. It becomes 5.74 − (0.09) + (−4.41) = 1.24 eV when F-rich and 5.74 − (−0.68) + (−4.80) = 1.62 eV when F-poor.

##### Its transition levels

Its lowest states cross where E_F = (5.30 − (5.24))/1 = 0.06 eV, from +1 to 0 and E_F = (5.74 − (5.30))/1 = 0.44 eV, from 0 to −1.

#### The F vacancy, on site F9

##### Charge +1

VASP printed this energy after each step of the relaxation, in eV, and then these last iterations.

```
   1 F= -.26726223E+04 E0= -.26726223E+04  d E =-.123710E-12
   1 F= -.26737326E+04 E0= -.26737326E+04  d E =-.267373E+04
   2 F= -.26736720E+04 E0= -.26736720E+04  d E =-.267367E+04
   3 F= -.26739120E+04 E0= -.26739120E+04  d E =-.267391E+04
   4 F= -.26740355E+04 E0= -.26740355E+04  d E =-.267404E+04
   5 F= -.26740453E+04 E0= -.26740453E+04  d E =-.267405E+04
   6 F= -.26740007E+04 E0= -.26740007E+04  d E =-.267400E+04
   7 F= -.26741173E+04 E0= -.26741173E+04  d E =-.267412E+04
   8 F= -.26740938E+04 E0= -.26740938E+04  d E =-.267409E+04
   9 F= -.26741400E+04 E0= -.26741400E+04  d E =-.267414E+04
  10 F= -.26741248E+04 E0= -.26741248E+04  d E =-.267412E+04
  11 F= -.26741467E+04 E0= -.26741467E+04  d E =-.267415E+04
  12 F= -.26741269E+04 E0= -.26741269E+04  d E =-.267413E+04
  13 F= -.26741510E+04 E0= -.26741510E+04  d E =-.267415E+04
  14 F= -.26741307E+04 E0= -.26741307E+04  d E =-.267413E+04
  15 F= -.26741527E+04 E0= -.26741527E+04  d E =-.267415E+04
  16 F= -.26741515E+04 E0= -.26741515E+04  d E =-.267415E+04
  17 F= -.26741542E+04 E0= -.26741542E+04  d E =-.267415E+04
  18 F= -.26741515E+04 E0= -.26741515E+04  d E =-.267415E+04
  19 F= -.26741559E+04 E0= -.26741559E+04  d E =-.267416E+04
  20 F= -.26741503E+04 E0= -.26741503E+04  d E =-.267415E+04
   1 F= -.26741503E+04 E0= -.26741503E+04  d E =-.603329E-65

       N       E                     dE             d eps       ncg     rms          rms(c)
DAV:   1    -0.267415039469E+04   -0.26742E+04   -0.73573E-04   816   0.764E-02    0.461E-02
DAV:   2    -0.267415033229E+04    0.62399E-04   -0.46351E-04   784   0.459E-02    0.242E-02
DAV:   3    -0.267415032858E+04    0.37088E-05   -0.47822E-05   680   0.198E-02    0.118E-02
DAV:   4    -0.267415033103E+04   -0.24430E-05   -0.27442E-05   672   0.176E-02
   1 F= -.26741503E+04 E0= -.26741503E+04  d E =-.603329E-65

  free  energy   TOTEN  =     -2674.15033103 eV
  energy  without entropy=    -2674.15033103  energy(sigma->0) =    -2674.15033103
```

At this charge every ion could keep its nominal one. It started from the perfect crystal's positions, slightly shaken. In 22 steps F fell by 1.53 eV, E0 ended at −2674.1503 eV, and the largest force ended at 0.148 eV/Å. Its electrons are even in number, and this run had no unpaired spins. The relaxation and the second sampling of k took 63 min of wall time on 16 CPU cores.

Its atoms are F 1 to 71, Zr 72 to 101 and Po 102 to 125. These are the relaxed atoms nearest to the defect, and any others that moved far.

| Atom | From the defect (Å) | Offset x, y, z (Å) | Moved (Å) |
|---|---|---|---|
| F2 | 1.49 | 0.00 −0.88 1.20 | 0.82 |
| F13 | 2.34 | 0.00 1.71 −1.59 | 0.19 |
| F11 | 2.36 | −2.11 1.00 −0.36 | 0.17 |
| F5 | 2.37 | 2.11 1.00 −0.36 | 0.17 |
| Zr75 | 2.40 | 2.01 −0.20 1.30 | 0.28 |
| Zr80 | 2.40 | −2.02 −0.21 1.29 | 0.27 |
| F15 | 2.55 | −1.90 −1.69 −0.22 | 0.14 |
| F4 | 2.55 | 1.90 −1.68 −0.21 | 0.14 |
| F9 | 2.91 | 1.60 −0.30 −2.42 | 0.06 |
| F21 | 2.92 | −1.60 −0.30 −2.42 | 0.06 |
| Po105 | 3.12 | 0.00 1.97 2.42 | 0.06 |
| F6 | 3.23 | 0.00 −2.43 −2.13 | 0.07 |
| Zr78 | 3.51 | −1.92 1.75 −2.36 | 0.06 |
| Zr73 | 3.52 | 1.93 1.75 −2.36 | 0.06 |

VASP's levels round the last filled one were these, in eV.

```
 k-point     1 :       0.2300    0.2700    0.2920
  band No.  band energies     occupation
    615       3.9589      2.00000
    616       4.0507      2.00000
    617       4.1045      2.00000
    618       4.1442      2.00000
    619       4.1709      2.00000
    620       4.2500      2.00000
    621       5.2927      0.00000
    622       5.3033      0.00000
    623       5.3414      0.00000
    624       5.3654      0.00000
    625       5.4747      0.00000
    626       5.5328      0.00000
```

The mean potential at the atoms differs from the perfect cell's so that +0.034 eV is added to each, and the perfect cell's highest filled level, 4.241 eV, is taken away. The shares are from VASP's projections on the atoms.

| Band | Level (eV) | Filling | Atoms spanned | Largest shares |
|---|---|---|---|---|
| 620 | 0.04 | 1.00 | 23.8 | Po119 7%, Po108 6%, Po120 6% |
| 621 | 1.09 | 0.00 | 13.3 | Zr77 15%, Zr72 14%, Zr92 8% |

VASP's potentials at the atoms were these, in eV.

```
       1 -80.8430       2 -81.3959       3 -81.3181       4 -81.4623       5 -81.5701
       6 -81.8550       7 -80.9511       8 -81.7186       9 -81.5741      10 -81.6729
      11 -81.5821      12 -80.7855      13 -81.7103      14 -81.3360      15 -81.4304
      16 -82.3303      17 -81.6669      18 -80.9834      19 -81.7191      20 -81.2543
      21 -81.5859      22 -82.2958      23 -81.7673      24 -80.8398      25 -80.7753
      26 -81.0094      27 -81.4164      28 -81.3474      29 -81.9278      30 -81.0475
      31 -81.7472      32 -80.6792      33 -81.5056      34 -81.7122      35 -81.3519
      36 -80.7982      37 -81.6828      38 -81.0816      39 -81.4398      40 -82.2862
      41 -81.7256      42 -81.0424      43 -81.7521      44 -80.9649      45 -81.5403
      46 -82.2305      47 -81.7631      48 -80.8431      49 -80.7685      50 -81.0781
      51 -81.4629      52 -81.3318      53 -81.9246      54 -80.9862      55 -81.7472
      56 -80.6763      57 -81.5338      58 -81.6696      59 -81.3659      60 -80.7867
      61 -81.6750      62 -81.0180      63 -81.4010      64 -82.2999      65 -81.6718
      66 -80.9498      67 -81.7216      68 -81.2548      69 -81.5181      70 -82.2191
      71 -81.6704      72 -85.2888      73 -87.2029      74 -87.6339      75 -87.0469
      76 -86.3559      77 -85.3436      78 -87.2278      79 -87.5904      80 -87.0663
      81 -86.3615      82 -85.2647      83 -87.1780      84 -87.6329      85 -87.0361
      86 -86.3258      87 -85.3512      88 -87.2337      89 -87.6236      90 -87.0740
      91 -86.3309      92 -85.3318      93 -87.2039      94 -87.6096      95 -87.0653
      96 -86.3132      97 -85.2872      98 -87.2013      99 -87.6220     100 -87.0385
     101 -86.3109     102-101.8482     103-101.7951     104-101.6281     105-101.9756
     106-101.6672     107-101.8109     108-101.6166     109-101.7939     110-101.7275
     111-101.7258     112-101.6687     113-101.9626     114-101.6718     115-101.7858
     116-101.6668     117-101.7849     118-101.7285     119-101.7200     120-101.6456
     121-101.9632     122-101.6577     123-101.7810     124-101.6182     125-101.6470
```

The point-charge model gives +0.094 eV for the images. Beyond 6.97 Å the 51 far atoms' potentials differ from the model's by +0.036 V, with a scatter of 0.066 V. So E_corr = 0.094 − (+1)(0.036) = +0.058 eV.

E_defect − E_perfect = −2674.1503 − (−2676.5942) = 2.444 eV.

With the second sampling of k the same atoms gave this.

```
   1 F= -.26741504E+04 E0= -.26741504E+04  d E =-.944125E-34
```

There the difference is −2674.1504 − (−2676.5942) = 2.444 eV. The error bar is √(0.000² + 0.066² + 0.012²), which is rounded to 0.07 eV.

Against the pure elements, with E_F = 0, E_f = 2.444 + (0.058) + (−2.857) + (+1)(4.442) = 4.09 ± 0.07 eV. It becomes 4.09 + (−4.41) = −0.33 eV when F-rich and 4.09 + (−4.80) = −0.71 eV when F-poor.

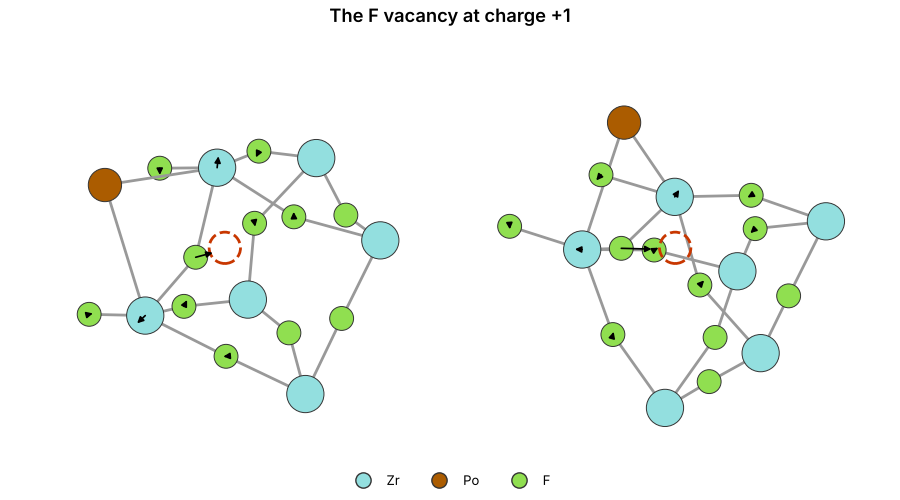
The relaxed atoms within 3.9 Å of the F vacancy at charge +1, in two views. The dashed ring is the site that was emptied. An arrow starts at an atom's new place and shows the move that brought it there, at true scale, where that is over 0.1 Å.

##### Charge 0

VASP printed this energy after each step of the relaxation, in eV, and then these last iterations.

```
   1 F= -.26681247E+04 E0= -.26681247E+04  d E =-.850760E-05  mag=     1.0000
   1 F= -.26684620E+04 E0= -.26684620E+04  d E =-.266846E+04  mag=     1.0000
   2 F= -.26684191E+04 E0= -.26684191E+04  d E =-.266842E+04  mag=     1.0000
   3 F= -.26687793E+04 E0= -.26687793E+04  d E =-.266878E+04  mag=     1.0000
   4 F= -.26682855E+04 E0= -.26682855E+04  d E =-.266829E+04  mag=     1.0000
   5 F= -.26689355E+04 E0= -.26689355E+04  d E =-.266894E+04  mag=     1.0000
   6 F= -.26686263E+04 E0= -.26686263E+04  d E =-.266863E+04  mag=     1.0000
   7 F= -.26689851E+04 E0= -.26689851E+04  d E =-.266899E+04  mag=     1.0000
   8 F= -.26688741E+04 E0= -.26688741E+04  d E =-.266887E+04  mag=     1.0000
   9 F= -.26689980E+04 E0= -.26689980E+04  d E =-.266900E+04  mag=     1.0000
  10 F= -.26689585E+04 E0= -.26689585E+04  d E =-.266896E+04  mag=     1.0000
  11 F= -.26690180E+04 E0= -.26690180E+04  d E =-.266902E+04  mag=     1.0000
  12 F= -.26689230E+04 E0= -.26689230E+04  d E =-.266892E+04  mag=     1.0000
  13 F= -.26690256E+04 E0= -.26690256E+04  d E =-.266903E+04  mag=     1.0000
  14 F= -.26690109E+04 E0= -.26690109E+04  d E =-.266901E+04  mag=     1.0000
  15 F= -.26690166E+04 E0= -.26690166E+04  d E =-.266902E+04  mag=     1.0000
  16 F= -.26690044E+04 E0= -.26690044E+04  d E =-.266900E+04  mag=     1.0000
  17 F= -.26690076E+04 E0= -.26690076E+04  d E =-.266901E+04  mag=     1.0000
  18 F= -.26689865E+04 E0= -.26689865E+04  d E =-.266899E+04  mag=     1.0000
  19 F= -.26690305E+04 E0= -.26690305E+04  d E =-.266903E+04  mag=     1.0000
  20 F= -.26689985E+04 E0= -.26689985E+04  d E =-.266900E+04  mag=     1.0000
   1 F= -.26690319E+04 E0= -.26690319E+04  d E =-.317854E-59  mag=     1.0000
   1 F= -.26689658E+04 E0= -.26689658E+04  d E =-.244632E-57  mag=     1.0000
   1 F= -.26690310E+04 E0= -.26690310E+04  d E =-.819546E-54  mag=     1.0000
   1 F= -.26690346E+04 E0= -.26690346E+04  d E =-.297464E-57  mag=     1.0000
   1 F= -.26690347E+04 E0= -.26690347E+04  d E =-.169800E-55  mag=     1.0000
   1 F= -.26690343E+04 E0= -.26690343E+04  d E =-.123896E-58  mag=     1.0000

       N       E                     dE             d eps       ncg     rms          rms(c)
DAV:   1    -0.266903424181E+04   -0.26690E+04   -0.86761E-04  1408   0.669E-02    0.174E-02
DAV:   2    -0.266903426573E+04   -0.23924E-04   -0.25878E-04  1352   0.445E-02    0.188E-02
DAV:   3    -0.266903427341E+04   -0.76772E-05   -0.11746E-04  1344   0.252E-02
   1 F= -.26690343E+04 E0= -.26690343E+04  d E =-.123896E-58  mag=     1.0000

  free  energy   TOTEN  =     -2669.03427341 eV
  energy  without entropy=    -2669.03427341  energy(sigma->0) =    -2669.03427341
```

It has 1 electron more than the nominal charges would give. It started from PET-MAD's structure, with the bonds round one or two ions bent to hold the extra charge, slightly shaken. In 27 steps F fell by 0.91 eV, E0 ended at −2669.0343 eV, and the largest force ended at 0.202 eV/Å. The cell's moment is 1.00 μB. The relaxation and the second sampling of k took 268 min of wall time on 16 CPU cores.

Its atoms are F 1 to 71, Zr 72 to 101 and Po 102 to 125. These are the relaxed atoms nearest to the defect, and any others that moved far or hold much spin, with the moments that VASP found in their spheres.

| Atom | From the defect (Å) | Offset x, y, z (Å) | Moved (Å) | Moment (μB) |
|---|---|---|---|---|
| F2 | 1.40 | 0.00 −0.84 1.12 | 0.91 | 0.00 |
| F13 | 2.34 | −0.01 1.72 −1.58 | 0.18 | 0.00 |
| F5 | 2.37 | 2.11 1.01 −0.38 | 0.18 | 0.00 |
| F11 | 2.39 | −2.14 1.00 −0.38 | 0.14 | 0.00 |
| Zr80 | 2.39 | −2.01 −0.19 1.28 | 0.27 | 0.00 |
| Zr75 | 2.41 | 2.02 −0.17 1.30 | 0.28 | 0.00 |
| F4 | 2.56 | 1.93 −1.68 −0.21 | 0.16 | 0.00 |
| F15 | 2.57 | −1.91 −1.70 −0.21 | 0.14 | 0.00 |
| F21 | 2.91 | −1.60 −0.31 −2.41 | 0.06 | 0.00 |
| F9 | 2.93 | 1.61 −0.29 −2.43 | 0.08 | 0.00 |
| Po105 | 3.12 | −0.01 1.94 2.44 | 0.07 | 0.00 |
| F6 | 3.23 | 0.00 −2.43 −2.13 | 0.07 | 0.00 |
| Zr78 | 3.52 | −1.93 1.74 −2.38 | 0.07 | 0.00 |
| Zr73 | 3.53 | 1.91 1.77 −2.39 | 0.10 | 0.00 |
| Zr72 | 5.19 | 1.94 0.78 4.75 | 0.19 | 0.22 |
| Zr81 | 7.14 | 2.06 3.80 −5.69 | 0.14 | 0.17 |
| Zr86 | 8.87 | 5.70 3.79 −5.64 | 0.16 | 0.15 |

VASP's levels round the last filled one were these, in eV.

```
 spin component 1
 k-point     1 :       0.2300    0.2700    0.2920
  band No.  band energies     occupation
    616       4.0112      1.00000
    617       4.0718      1.00000
    618       4.1352      1.00000
    619       4.1662      1.00000
    620       4.2405      1.00000
    621       4.8132      1.00000
    622       5.2968      0.00000
    623       5.3310      0.00000
    624       5.3380      0.00000
    625       5.4676      0.00000
    626       5.5262      0.00000
    627       5.5637      0.00000
 spin component 2
 k-point     1 :       0.2300    0.2700    0.2920
  band No.  band energies     occupation
    615       3.9743      1.00000
    616       4.0255      1.00000
    617       4.0808      1.00000
    618       4.1550      1.00000
    619       4.1755      1.00000
    620       4.2476      1.00000
    621       5.3137      0.00000
    622       5.3268      0.00000
    623       5.3667      0.00000
    624       5.3964      0.00000
    625       5.4809      0.00000
    626       5.5428      0.00000
```

The mean potential at the atoms differs from the perfect cell's so that +0.014 eV is added to each, and the perfect cell's highest filled level, 4.241 eV, is taken away. The shares are from VASP's projections on the atoms.

| Spin | Band | Level (eV) | Filling | Atoms spanned | Largest shares |
|---|---|---|---|---|---|
| up | 621 | 0.59 | 1.00 | 7.7 | Zr72 24%, Zr81 19%, Zr86 17% |
| up | 622 | 1.07 | 0.00 | 16.8 | Zr77 14%, Zr92 11%, Zr72 9% |
| down | 620 | 0.02 | 1.00 | 25.2 | Po111 7%, Po124 6%, Po119 6% |
| down | 621 | 1.09 | 0.00 | 18.3 | Zr77 10%, Zr72 9%, Zr92 9% |

E_defect − E_perfect = −2669.0343 − (−2676.5942) = 7.560 eV.

With the second sampling of k the same atoms gave this.

```
   1 F= -.26690364E+04 E0= -.26690364E+04  d E =-.551185E-41  mag=     1.0000
```

There the difference is −2669.0364 − (−2676.5942) = 7.558 eV. The error bar is √(0.002² + 0.006²), which is rounded to 0.01 eV.

Against the pure elements, with E_F = 0, E_f = 7.560 + (−2.857) = 4.70 ± 0.01 eV. It becomes 4.70 + (−4.41) = 0.29 eV when F-rich and 4.70 + (−4.80) = −0.09 eV when F-poor.

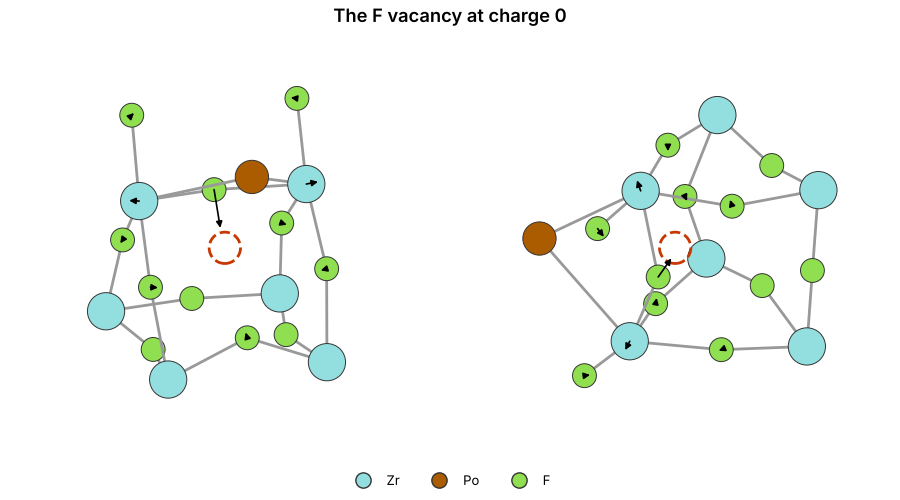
The relaxed atoms within 3.9 Å of the F vacancy at charge 0, in two views. The dashed ring is the site that was emptied. An arrow starts at an atom's new place and shows the move that brought it there, at true scale, where that is over 0.1 Å.

##### Charge −1

VASP printed this energy after each step of the relaxation, in eV, and then these last iterations.

```
   1 F= -.26619767E+04 E0= -.26619767E+04  d E =-.984079E-05  mag=     2.0000
   1 F= -.26628715E+04 E0= -.26628715E+04  d E =-.266287E+04  mag=     2.0000
   2 F= -.26629227E+04 E0= -.26629203E+04  d E =-.266292E+04  mag=     2.0000
   3 F= -.26630493E+04 E0= -.26630462E+04  d E =-.266305E+04  mag=     2.0000
   4 F= -.26628898E+04 E0= -.26628879E+04  d E =-.266289E+04  mag=     2.0000
   5 F= -.26633037E+04 E0= -.26633036E+04  d E =-.266330E+04  mag=     2.0000
   6 F= -.26628819E+04 E0= -.26628819E+04  d E =-.266288E+04  mag=     2.0000
   7 F= -.26635029E+04 E0= -.26635029E+04  d E =-.266350E+04  mag=     2.0000
   8 F= -.26633639E+04 E0= -.26633639E+04  d E =-.266336E+04  mag=     2.0000
   9 F= -.26636058E+04 E0= -.26636058E+04  d E =-.266361E+04  mag=     2.0000
  10 F= -.26636051E+04 E0= -.26636051E+04  d E =-.266361E+04  mag=     2.0000
  11 F= -.26636340E+04 E0= -.26636340E+04  d E =-.266363E+04  mag=     2.0000
  12 F= -.26636543E+04 E0= -.26636543E+04  d E =-.266365E+04  mag=     2.0000
  13 F= -.26636602E+04 E0= -.26636602E+04  d E =-.266366E+04  mag=     2.0000
  14 F= -.26636585E+04 E0= -.26636585E+04  d E =-.266366E+04  mag=     2.0000
  15 F= -.26637134E+04 E0= -.26637134E+04  d E =-.266371E+04  mag=     2.0000
  16 F= -.26636459E+04 E0= -.26636459E+04  d E =-.266365E+04  mag=     2.0000
  17 F= -.26637671E+04 E0= -.26637671E+04  d E =-.266377E+04  mag=     2.0000
  18 F= -.26636971E+04 E0= -.26636971E+04  d E =-.266370E+04  mag=     2.0000
  19 F= -.26637848E+04 E0= -.26637848E+04  d E =-.266378E+04  mag=     2.0000
  20 F= -.26637561E+04 E0= -.26637561E+04  d E =-.266376E+04  mag=     2.0000
  21 F= -.26637929E+04 E0= -.26637929E+04  d E =-.266379E+04  mag=     2.0000
  22 F= -.26637977E+04 E0= -.26637977E+04  d E =-.266380E+04  mag=     2.0000
  23 F= -.26637926E+04 E0= -.26637926E+04  d E =-.266379E+04  mag=     2.0000
  24 F= -.26638020E+04 E0= -.26638020E+04  d E =-.266380E+04  mag=     2.0000
  25 F= -.26637844E+04 E0= -.26637844E+04  d E =-.266378E+04  mag=     2.0000
  26 F= -.26638051E+04 E0= -.26638051E+04  d E =-.266381E+04  mag=     2.0000
  27 F= -.26637752E+04 E0= -.26637752E+04  d E =-.266378E+04  mag=     2.0000
  28 F= -.26638120E+04 E0= -.26638120E+04  d E =-.266381E+04  mag=     2.0000
  29 F= -.26638024E+04 E0= -.26638024E+04  d E =-.266380E+04  mag=     2.0000
  30 F= -.26638112E+04 E0= -.26638112E+04  d E =-.266381E+04  mag=     2.0000
  31 F= -.26637944E+04 E0= -.26637944E+04  d E =-.266379E+04  mag=     2.0000
  32 F= -.26638119E+04 E0= -.26638119E+04  d E =-.266381E+04  mag=     2.0000
  33 F= -.26637701E+04 E0= -.26637701E+04  d E =-.266377E+04  mag=     2.0000
  34 F= -.26638146E+04 E0= -.26638146E+04  d E =-.266381E+04  mag=     2.0000
  35 F= -.26638090E+04 E0= -.26638090E+04  d E =-.266381E+04  mag=     2.0000
   1 F= -.26638098E+04 E0= -.26638098E+04  d E =-.188422E-13  mag=     2.0000

       N       E                     dE             d eps       ncg     rms          rms(c)
DAV:   1    -0.266380979063E+04   -0.26638E+04   -0.81941E-05  1368   0.142E-02    0.664E-03
DAV:   2    -0.266380979096E+04   -0.32558E-06   -0.25895E-05  1328   0.110E-02    0.722E-03
DAV:   3    -0.266380979211E+04   -0.11497E-05   -0.14903E-05  1304   0.664E-03
   1 F= -.26638098E+04 E0= -.26638098E+04  d E =-.188422E-13  mag=     2.0000

  free  energy   TOTEN  =     -2663.80979211 eV
  energy  without entropy=    -2663.80979211  energy(sigma->0) =    -2663.80979211
```

It started from the perfect crystal's positions, with the bonds round one or two ions bent to hold the extra charge, slightly shaken. In 37 steps F fell by 1.83 eV, E0 ended at −2663.8098 eV, and the largest force ended at 0.206 eV/Å. The cell's moment is 2.00 μB. The relaxation and the second sampling of k took 295 min of wall time on 16 CPU cores.

Its atoms are F 1 to 71, Zr 72 to 101 and Po 102 to 125. These are the relaxed atoms nearest to the defect, and any others that moved far or hold much spin, with the moments that VASP found in their spheres.

| Atom | From the defect (Å) | Offset x, y, z (Å) | Moved (Å) | Moment (μB) |
|---|---|---|---|---|
| F2 | 1.51 | 0.01 −0.89 1.22 | 0.81 | 0.00 |
| F13 | 2.34 | −0.01 1.73 −1.58 | 0.18 | 0.00 |
| F5 | 2.38 | 2.12 1.02 −0.37 | 0.17 | 0.00 |
| Zr80 | 2.40 | −2.01 −0.19 1.29 | 0.27 | 0.02 |
| F11 | 2.40 | −2.15 1.00 −0.37 | 0.13 | 0.00 |
| Zr75 | 2.41 | 2.02 −0.17 1.30 | 0.28 | 0.01 |
| F4 | 2.54 | 1.90 −1.67 −0.21 | 0.17 | 0.00 |
| F15 | 2.54 | −1.89 −1.69 −0.22 | 0.14 | 0.00 |
| F21 | 2.89 | −1.58 −0.30 −2.40 | 0.04 | 0.00 |
| F9 | 2.91 | 1.60 −0.28 −2.42 | 0.07 | 0.00 |
| Po105 | 3.10 | −0.01 1.93 2.43 | 0.08 | 0.00 |
| F6 | 3.24 | 0.00 −2.44 −2.13 | 0.06 | 0.00 |
| Zr78 | 3.52 | −1.94 1.74 −2.37 | 0.07 | 0.01 |
| Zr73 | 3.53 | 1.91 1.77 −2.38 | 0.10 | 0.00 |
| Zr72 | 5.21 | 1.97 0.76 4.76 | 0.20 | 0.23 |
| Zr81 | 7.14 | 2.05 3.79 −5.69 | 0.15 | 0.18 |
| Zr82 | 8.49 | −1.83 −6.85 4.68 | 0.08 | 0.20 |
| Zr97 | 8.50 | 1.82 −6.86 4.67 | 0.08 | 0.22 |
| Zr86 | 8.88 | 5.72 3.79 −5.65 | 0.15 | 0.15 |

VASP's levels round the last filled one were these, in eV.

```
 spin component 1
 k-point     1 :       0.2300    0.2700    0.2920
  band No.  band energies     occupation
    617       4.0710      1.00000
    618       4.1106      1.00000
    619       4.2406      1.00000
    620       4.2620      1.00000
    621       4.8145      1.00000
    622       5.0962      1.00000
    623       5.3228      0.00000
    624       5.3267      0.00000
    625       5.4522      0.00000
    626       5.5102      0.00000
    627       5.5602      0.00000
    628       5.5721      0.00000
 spin component 2
 k-point     1 :       0.2300    0.2700    0.2920
  band No.  band energies     occupation
    615       3.9864      1.00000
    616       4.0527      1.00000
    617       4.0963      1.00000
    618       4.1381      1.00000
    619       4.2582      1.00000
    620       4.2861      1.00000
    621       5.3448      0.00000
    622       5.4039      0.00000
    623       5.4319      0.00000
    624       5.4827      0.00000
    625       5.4881      0.00000
    626       5.5331      0.00000
```

The mean potential at the atoms differs from the perfect cell's so that +0.002 eV is added to each, and the perfect cell's highest filled level, 4.241 eV, is taken away. The shares are from VASP's projections on the atoms.

| Spin | Band | Level (eV) | Filling | Atoms spanned | Largest shares |
|---|---|---|---|---|---|
| up | 621 | 0.57 | 1.00 | 7.5 | Zr72 24%, Zr81 19%, Zr86 17% |
| up | 622 | 0.86 | 1.00 | 8.8 | Zr97 24%, Zr82 22%, Zr92 6% |
| up | 623 | 1.08 | 0.00 | 14.4 | Zr92 14%, Zr97 12%, Zr77 10% |
| down | 620 | 0.05 | 1.00 | 25.5 | Po111 7%, Po124 6%, Zr82 5% |
| down | 621 | 1.11 | 0.00 | 13.6 | Zr77 14%, Zr72 13%, Zr81 10% |

The orbital that holds the electron, or part of it, spans 8.8 atoms and lies near the conduction band's edge, so the electron has gone to the band. From this start the defect doesn't localise that carrier, so this isn't counted as a charge state of its own. The carrier is taken as free, which leaves out any weaker binding.

##### Its transition levels

Its lowest states cross where E_F = (4.70 − (4.09))/1 = 0.62 eV, from +1 to 0.

#### The F interstitial, from void 5

##### Charge +1

VASP printed this energy after each step of the relaxation, in eV, and then these last iterations.

```
   1 F= -.26837393E+04 E0= -.26837378E+04  d E =-.294716E-02  mag=     0.0002
   1 F= -.26850262E+04 E0= -.26850261E+04  d E =-.268503E+04  mag=     0.0001
   2 F= -.26857647E+04 E0= -.26857647E+04  d E =-.268576E+04  mag=     0.0000
   3 F= -.26861513E+04 E0= -.26861513E+04  d E =-.268615E+04  mag=     0.0000
   4 F= -.26866364E+04 E0= -.26866364E+04  d E =-.268664E+04  mag=     0.0000
   5 F= -.26862451E+04 E0= -.26862451E+04  d E =-.268625E+04  mag=    -0.0000
   6 F= -.26869696E+04 E0= -.26869696E+04  d E =-.268697E+04  mag=     0.0000
   7 F= -.26866259E+04 E0= -.26866259E+04  d E =-.268663E+04  mag=     0.0000
   8 F= -.26870672E+04 E0= -.26870672E+04  d E =-.268707E+04  mag=     0.0000
   9 F= -.26871414E+04 E0= -.26871414E+04  d E =-.268714E+04  mag=    -0.0000
  10 F= -.26871039E+04 E0= -.26871039E+04  d E =-.268710E+04  mag=     0.0000
  11 F= -.26872313E+04 E0= -.26872313E+04  d E =-.268723E+04  mag=     0.0000
  12 F= -.26873239E+04 E0= -.26873239E+04  d E =-.268732E+04  mag=    -0.0000
  13 F= -.26873161E+04 E0= -.26873161E+04  d E =-.268732E+04  mag=    -0.0000
  14 F= -.26873559E+04 E0= -.26873559E+04  d E =-.268736E+04  mag=    -0.0000
  15 F= -.26873158E+04 E0= -.26873158E+04  d E =-.268732E+04  mag=    -0.0000
  16 F= -.26874578E+04 E0= -.26874578E+04  d E =-.268746E+04  mag=     0.0000
  17 F= -.26875400E+04 E0= -.26875400E+04  d E =-.268754E+04  mag=    -0.0000
  18 F= -.26875320E+04 E0= -.26875320E+04  d E =-.268753E+04  mag=     0.0000
  19 F= -.26876047E+04 E0= -.26876047E+04  d E =-.268760E+04  mag=     0.0000
  20 F= -.26875734E+04 E0= -.26875734E+04  d E =-.268757E+04  mag=     0.0000
  21 F= -.26876581E+04 E0= -.26876581E+04  d E =-.268766E+04  mag=    -0.0000
  22 F= -.26877255E+04 E0= -.26877255E+04  d E =-.268773E+04  mag=     0.0000
  23 F= -.26877272E+04 E0= -.26877272E+04  d E =-.268773E+04  mag=    -0.0000
  24 F= -.26877599E+04 E0= -.26877599E+04  d E =-.268776E+04  mag=     0.0000
  25 F= -.26876875E+04 E0= -.26876875E+04  d E =-.268769E+04  mag=     0.0000
  26 F= -.26877909E+04 E0= -.26877909E+04  d E =-.268779E+04  mag=    -0.0000
  27 F= -.26877550E+04 E0= -.26877550E+04  d E =-.268776E+04  mag=    -0.0000
  28 F= -.26878308E+04 E0= -.26878308E+04  d E =-.268783E+04  mag=    -0.0000
  29 F= -.26878217E+04 E0= -.26878217E+04  d E =-.268782E+04  mag=     0.0000
  30 F= -.26878499E+04 E0= -.26878499E+04  d E =-.268785E+04  mag=     0.0000
  31 F= -.26878126E+04 E0= -.26878126E+04  d E =-.268781E+04  mag=    -0.0000
  32 F= -.26878659E+04 E0= -.26878659E+04  d E =-.268787E+04  mag=    -0.0000
  33 F= -.26878640E+04 E0= -.26878640E+04  d E =-.268786E+04  mag=    -0.0000
  34 F= -.26878792E+04 E0= -.26878792E+04  d E =-.268788E+04  mag=    -0.0000
  35 F= -.26878708E+04 E0= -.26878708E+04  d E =-.268787E+04  mag=     0.0000
  36 F= -.26878851E+04 E0= -.26878851E+04  d E =-.268789E+04  mag=    -0.0000
  37 F= -.26878801E+04 E0= -.26878801E+04  d E =-.268788E+04  mag=     0.0000
  38 F= -.26879043E+04 E0= -.26879043E+04  d E =-.268790E+04  mag=     0.0000
  39 F= -.26878850E+04 E0= -.26878850E+04  d E =-.268789E+04  mag=    -0.0000
  40 F= -.26879147E+04 E0= -.26879147E+04  d E =-.268791E+04  mag=    -0.0000
  41 F= -.26878887E+04 E0= -.26878887E+04  d E =-.268789E+04  mag=     0.0000
  42 F= -.26879225E+04 E0= -.26879225E+04  d E =-.268792E+04  mag=    -0.0000
  43 F= -.26879259E+04 E0= -.26879259E+04  d E =-.268793E+04  mag=    -0.0000
  44 F= -.26879299E+04 E0= -.26879299E+04  d E =-.268793E+04  mag=    -0.0000
   1 F= -.26879308E+04 E0= -.26879308E+04  d E =-.137391E-14  mag=    -0.0000
   1 F= -.26879308E+04 E0= -.26879308E+04  d E =-.152471E-29  mag=     0.0000
   1 F= -.26878332E+04 E0= -.26878332E+04  d E =-.268783E+04  mag=     0.0000
   2 F= -.26879385E+04 E0= -.26879385E+04  d E =-.268794E+04  mag=    -0.0000
   3 F= -.26879089E+04 E0= -.26879089E+04  d E =-.268791E+04  mag=    -0.0000
   4 F= -.26879430E+04 E0= -.26879430E+04  d E =-.268794E+04  mag=     0.0000
   5 F= -.26879308E+04 E0= -.26879308E+04  d E =-.268793E+04  mag=    -0.0000
   6 F= -.26879450E+04 E0= -.26879450E+04  d E =-.268794E+04  mag=     0.0000
   7 F= -.26879218E+04 E0= -.26879218E+04  d E =-.268792E+04  mag=    -0.0000
   8 F= -.26879500E+04 E0= -.26879500E+04  d E =-.268795E+04  mag=    -0.0000
   9 F= -.26879222E+04 E0= -.26879222E+04  d E =-.268792E+04  mag=    -0.0000
  10 F= -.26879522E+04 E0= -.26879522E+04  d E =-.268795E+04  mag=     0.0000
  11 F= -.26879479E+04 E0= -.26879479E+04  d E =-.268795E+04  mag=    -0.0000
  12 F= -.26879137E+04 E0= -.26879137E+04  d E =-.268791E+04  mag=    -0.0000
  13 F= -.26879467E+04 E0= -.26879467E+04  d E =-.268795E+04  mag=     0.0000
  14 F= -.26879415E+04 E0= -.26879415E+04  d E =-.268794E+04  mag=    -0.0000
  15 F= -.26879474E+04 E0= -.26879474E+04  d E =-.268795E+04  mag=     0.0000
   1 F= -.26879484E+04 E0= -.26879484E+04  d E =-.590714E-57  mag=     0.0000

       N       E                     dE             d eps       ncg     rms          rms(c)
DAV:   1    -0.268794839746E+04   -0.26879E+04   -0.44801E-05  1440   0.984E-03    0.685E-03
DAV:   2    -0.268794839730E+04    0.16781E-06   -0.10642E-05  1380   0.806E-03    0.671E-03
DAV:   3    -0.268794839726E+04    0.33586E-07   -0.56122E-06  1380   0.474E-03
   1 F= -.26879484E+04 E0= -.26879484E+04  d E =-.590714E-57  mag=     0.0000

  free  energy   TOTEN  =     -2687.94839726 eV
  energy  without entropy=    -2687.94839726  energy(sigma->0) =    -2687.94839726
```

It has 2 holes more than the nominal charges would give. It started from PET-MAD's structure, with the bonds round one or two ions bent to hold the extra charge, slightly shaken. In 63 steps F fell by 4.21 eV, E0 ended at −2687.9484 eV, and the largest force ended at 0.091 eV/Å. The cell's moment is 0.00 μB. The last 17 of those steps, a run of their own, and the second sampling of k took 62 min of wall time on 60 CPU cores.

Its atoms are F 1 to 73, Zr 74 to 103 and Po 104 to 127. These are the relaxed atoms nearest to the defect, and any others that moved far or hold much spin, with the moments that VASP found in their spheres.

| Atom | From the defect (Å) | Offset x, y, z (Å) | Moved (Å) | Moment (μB) |
|---|---|---|---|---|
| F73 (the defect's) | 0.00 | 0.00 0.00 0.00 |  | 0.00 |
| Zr82 | 1.92 | 0.52 1.42 −1.17 | 0.24 | 0.00 |
| F2 | 2.48 | 2.38 0.50 −0.52 | 0.19 | 0.00 |
| F15 | 2.59 | −0.47 2.52 0.40 | 1.52 | 0.00 |
| F69 | 2.63 | −1.75 1.31 −1.47 | 0.26 | 0.00 |
| F16 | 2.75 | 0.35 0.05 −2.72 | 0.07 | 0.00 |
| Zr79 | 3.63 | 0.46 2.79 2.28 | 0.24 | 0.00 |
| F51 | 3.65 | −3.37 1.24 0.64 | 0.09 | 0.00 |
| Po109 | 3.65 | −1.51 0.67 3.26 | 0.15 | 0.00 |
| F9 | 3.76 | 2.25 1.78 −2.43 | 0.14 | 0.00 |
| F12 | 3.95 | −0.02 2.87 −2.72 | 0.16 | 0.00 |
| Po105 | 4.01 | 2.30 0.69 3.20 | 0.07 | 0.00 |
| Po127 | 4.15 | 1.96 −3.66 −0.06 | 0.31 | 0.00 |
| Po115 | 4.17 | −1.64 −3.84 −0.05 | 0.01 | 0.00 |
| Po111 | 5.61 | −3.38 4.48 −0.13 | 1.83 | 0.00 |
| Po123 | 6.06 | 5.08 −3.30 −0.10 | 1.14 | 0.00 |
| F57 | 6.39 | −5.52 2.26 −2.31 | 0.42 | 0.00 |

These pairs are much closer than any of their kind in the perfect crystal: Po–Po at 3.12 Å and Po–Po at 3.15 Å.

VASP's levels round the last filled one were these, in eV. The second spin's were the same.

```
 spin component 1
 k-point     1 :       0.2300    0.2700    0.2920
  band No.  band energies     occupation
    622       3.9469      1.00000
    623       3.9808      1.00000
    624       4.0694      1.00000
    625       4.1155      1.00000
    626       4.2452      1.00000
    627       4.2749      1.00000
    628       5.1698      0.00000
    629       5.3265      0.00000
    630       5.3705      0.00000
    631       5.4223      0.00000
    632       5.5068      0.00000
    633       5.5696      0.00000
```

The mean potential at the atoms differs from the perfect cell's so that −0.018 eV is added to each, and the perfect cell's highest filled level, 4.241 eV, is taken away. The shares are from VASP's projections on the atoms.

| Band | Level (eV) | Filling | Atoms spanned | Largest shares |
|---|---|---|---|---|
| 627 | 0.02 | 1.00 | 28.9 | Po113 8%, Po117 6%, Po119 6% |
| 628 | 0.91 | 0.00 | 14.1 | Zr84 14%, Zr74 12%, Zr89 12% |

VASP's potentials at the atoms were these, in eV.

```
       1 -80.7786       2 -80.5375       3 -80.9085       4 -81.3559       5 -81.3081
       6 -81.7877       7 -80.9174       8 -81.7349       9 -80.3561      10 -81.4751
      11 -81.5950      12 -80.8579      13 -80.7330      14 -81.6643      15 -81.1407
      16 -81.3559      17 -82.1333      18 -81.5894      19 -80.8907      20 -81.7556
      21 -80.7231      22 -81.5176      23 -82.2050      24 -81.6353      25 -80.8340
      26 -80.5669      27 -80.9663      28 -81.3987      29 -81.2836      30 -81.8236
      31 -80.9702      32 -81.7571      33 -80.5067      34 -81.4632      35 -81.6151
      36 -81.2930      37 -80.7911      38 -81.6372      39 -80.9491      40 -81.3192
      41 -82.2751      42 -81.6524      43 -80.9394      44 -81.7562      45 -80.8515
      46 -81.4788      47 -82.1977      48 -81.6538      49 -80.8385      50 -80.9003
      51 -81.3917      52 -81.5167      53 -81.2472      54 -81.8503      55 -80.8758
      56 -81.7219      57 -80.9419      58 -81.3788      59 -81.5954      60 -81.4033
      61 -80.6730      62 -81.6092      63 -81.2152      64 -81.3800      65 -82.3071
      66 -81.6119      67 -80.8722      68 -81.7226      69 -80.7179      70 -81.4877
      71 -82.2257      72 -81.5924      73 -79.7547      74 -85.2159      75 -87.1692
      76 -87.5722      77 -86.9028      78 -86.4194      79 -85.4833      80 -87.2251
      81 -87.5602      82 -86.8840      83 -86.4204      84 -85.2944      85 -87.0977
      86 -87.6128      87 -86.9498      88 -86.2643      89 -85.2515      90 -87.1575
      91 -87.5795      92 -86.9314      93 -86.3236      94 -85.4753      95 -87.0948
      96 -87.5427      97 -87.1374      98 -86.3230      99 -85.3643     100 -87.1334
     101 -87.5009     102 -87.0949     103 -86.3911     104-101.6967     105-101.8629
     106-101.6900     107-101.8078     108-101.6430     109-101.8294     110-101.7024
     111-101.9713     112-101.6967     113-101.7252     114-101.7657     115-101.9422
     116-101.6637     117-101.7630     118-101.6213     119-101.5533     120-101.7136
     121-101.8185     122-101.6136     123-102.5255     124-101.6395     125-101.7910
     126-101.6271     127-101.9913
```

The point-charge model gives +0.094 eV for the images. Beyond 6.97 Å the 58 far atoms' potentials differ from the model's by −0.009 V, with a scatter of 0.057 V. So E_corr = 0.094 − (+1)(−0.009) = +0.103 eV.

E_defect − E_perfect = −2687.9484 − (−2676.5942) = −11.354 eV.

With the second sampling of k the same atoms gave this.

```
   1 F= -.26879581E+04 E0= -.26879581E+04  d E =-.114639E-11  mag=     0.0000
```

There the difference is −2687.9581 − (−2676.5942) = −11.364 eV. The error bar is √(0.010² + 0.057² + 0.010²), which is rounded to 0.06 eV.

Against the pure elements, with E_F = 0, E_f = −11.354 + (0.103) − (−2.857) + (+1)(4.442) = −3.95 ± 0.06 eV. It becomes −3.95 − (−4.41) = 0.46 eV when F-rich and −3.95 − (−4.80) = 0.85 eV when F-poor.

##### Charge +1, another start, from the atoms of charge 0

VASP printed this energy after each step of the relaxation, in eV, and then these last iterations.

```
   1 F= -.26868844E+04 E0= -.26868844E+04  d E =-.236382E-06
   1 F= -.26867343E+04 E0= -.26867343E+04  d E =-.268673E+04
   2 F= -.26869778E+04 E0= -.26869778E+04  d E =-.268698E+04
   3 F= -.26869281E+04 E0= -.26869281E+04  d E =-.268693E+04
   4 F= -.26870112E+04 E0= -.26870112E+04  d E =-.268701E+04
   5 F= -.26869874E+04 E0= -.26869874E+04  d E =-.268699E+04
   6 F= -.26870261E+04 E0= -.26870261E+04  d E =-.268703E+04
   7 F= -.26870264E+04 E0= -.26870264E+04  d E =-.268703E+04
   8 F= -.26870280E+04 E0= -.26870280E+04  d E =-.268703E+04
   9 F= -.26870305E+04 E0= -.26870305E+04  d E =-.268703E+04
  10 F= -.26870342E+04 E0= -.26870342E+04  d E =-.268703E+04
  11 F= -.26870348E+04 E0= -.26870348E+04  d E =-.268703E+04
  12 F= -.26870353E+04 E0= -.26870353E+04  d E =-.268704E+04
  13 F= -.26870369E+04 E0= -.26870369E+04  d E =-.268704E+04
  14 F= -.26870366E+04 E0= -.26870366E+04  d E =-.268704E+04
  15 F= -.26870385E+04 E0= -.26870385E+04  d E =-.268704E+04
  16 F= -.26870380E+04 E0= -.26870380E+04  d E =-.268704E+04
  17 F= -.26870396E+04 E0= -.26870396E+04  d E =-.268704E+04
   1 F= -.26870380E+04 E0= -.26870380E+04  d E =-.410768E-27

       N       E                     dE             d eps       ncg     rms          rms(c)
...
DAV:   3    -0.268702887290E+04    0.15398E+00   -0.86269E-01  1536   0.222E+00    0.294E+00
DAV:   4    -0.268703870708E+04   -0.98342E-02   -0.29514E-01  1752   0.136E+00    0.119E+00
DAV:   5    -0.268703861992E+04    0.87159E-04   -0.56730E-02  1688   0.606E-01    0.625E-01
DAV:   6    -0.268703820728E+04    0.41265E-03   -0.10126E-02  1832   0.293E-01    0.385E-01
DAV:   7    -0.268703800610E+04    0.20118E-03   -0.27739E-03  1440   0.171E-01    0.144E-01
DAV:   8    -0.268703802107E+04   -0.14972E-04   -0.96621E-04  1024   0.771E-02
   1 F= -.26870380E+04 E0= -.26870380E+04  d E =-.410768E-27

  free  energy   TOTEN  =     -2687.03802107 eV
  energy  without entropy=    -2687.03802107  energy(sigma->0) =    -2687.03802107
```

It has 2 holes more than the nominal charges would give. It started from an earlier relaxed structure of charge 0, whose atoms had ended in other places. In 19 steps F fell by 0.15 eV, E0 ended at −2687.0380 eV, and the largest force ended at 0.058 eV/Å. Its electrons are even in number, and this run had no unpaired spins. The relaxation and the second sampling of k took 120 min of wall time on 16 CPU cores.

Its atoms are F 1 to 73, Zr 74 to 103 and Po 104 to 127. These are the relaxed atoms nearest to the defect, and any others that moved far.

| Atom | From the defect (Å) | Offset x, y, z (Å) | Moved (Å) |
|---|---|---|---|
| F73 (the defect's) | 0.00 | 0.00 0.00 0.00 |  |
| Zr84 | 1.93 | 0.10 −1.92 0.21 | 0.95 |
| Po115 | 3.17 | −2.11 −1.52 −1.81 | 0.39 |
| Po127 | 3.20 | 2.37 −1.37 −1.66 | 0.53 |
| Po126 | 3.24 | −1.95 −1.03 2.37 | 0.10 |
| Po106 | 3.31 | 2.00 −1.01 2.43 | 0.12 |
| F15 | 3.45 | −0.12 3.36 −0.78 | 0.04 |
| F2 | 3.95 | 1.96 2.74 −2.06 | 0.03 |
| F27 | 3.95 | 0.16 −3.86 −0.82 | 0.55 |
| Po109 | 3.95 | −1.92 2.93 1.83 | 0.02 |
| Po105 | 3.98 | 2.02 2.94 1.77 | 0.06 |
| Zr82 | 4.69 | 0.20 3.82 −2.72 | 0.02 |
| Zr89 | 4.69 | −3.82 −2.64 0.65 | 0.12 |
| Zr99 | 4.69 | 3.83 −2.64 0.67 | 0.11 |

VASP's levels round the last filled one were these, in eV.

```
 k-point     1 :       0.2300    0.2700    0.2920
  band No.  band energies     occupation
    622       3.9415      2.00000
    623       3.9985      2.00000
    624       4.1131      2.00000
    625       4.1894      2.00000
    626       4.2158      2.00000
    627       4.3420      2.00000
    628       4.6510      0.00000
    629       5.2694      0.00000
    630       5.3762      0.00000
    631       5.3886      0.00000
    632       5.4683      0.00000
    633       5.5442      0.00000
```

The mean potential at the atoms differs from the perfect cell's so that −0.001 eV is added to each, and the perfect cell's highest filled level, 4.241 eV, is taken away. The shares are from VASP's projections on the atoms.

| Band | Level (eV) | Filling | Atoms spanned | Largest shares |
|---|---|---|---|---|
| 627 | 0.10 | 1.00 | 23.2 | Po126 9%, Po106 8%, Po105 7% |
| 628 | 0.41 | 0.00 | 14.7 | Po113 13%, Po125 12%, Po126 10% |

VASP's potentials at the atoms were these, in eV.

```
       1 -80.9032       2 -80.5220       3 -80.9967       4 -81.4631       5 -81.2778
       6 -81.8595       7 -80.8978       8 -81.6965       9 -80.4505      10 -81.4870
      11 -81.6393      12 -81.2681      13 -80.7373      14 -81.6632      15 -80.9775
      16 -81.4087      17 -82.2718      18 -81.6376      19 -80.9438      20 -81.7850
      21 -80.7093      22 -81.5247      23 -82.1788      24 -81.6887      25 -80.8599
      26 -80.7925      27 -81.4495      28 -81.5457      29 -81.5646      30 -81.8483
      31 -80.9522      32 -81.7562      33 -80.6017      34 -81.5194      35 -81.6449
      36 -81.3932      37 -80.7396      38 -81.6760      39 -81.1000      40 -81.3967
      41 -82.2737      42 -81.6227      43 -80.9256      44 -81.7532      45 -80.6533
      46 -81.4880      47 -82.3220      48 -81.6892      49 -80.7977      50 -80.4731
      51 -80.9682      52 -81.4090      53 -81.2744      54 -81.8496      55 -80.9296
      56 -81.7714      57 -80.4254      58 -81.4931      59 -81.6501      60 -81.3504
      61 -80.8425      62 -81.6579      63 -80.9830      64 -81.3034      65 -82.3268
      66 -81.6399      67 -80.9265      68 -81.7975      69 -80.6191      70 -81.4613
      71 -82.1843      72 -81.6281      73 -79.8575      74 -85.3133      75 -87.1788
      76 -87.6128      77 -86.9661      78 -86.3298      79 -85.3449      80 -87.1848
      81 -87.5835      82 -86.9521      83 -86.3836      84 -85.8853      85 -87.1436
      86 -87.6044      87 -87.1954      88 -86.3337      89 -85.3637      90 -87.2199
      91 -87.5813      92 -86.9806      93 -86.3746      94 -85.2972      95 -87.1975
      96 -87.5876      97 -86.9251      98 -86.3299      99 -85.3275     100 -87.1292
     101 -87.6041     102 -86.8707     103 -86.3337     104-101.7306     105-101.7442
     106-101.8968     107-101.9012     108-101.6879     109-101.7953     110-101.6608
     111-101.5839     112-101.8025     113-102.1513     114-101.6595     115-101.9705
     116-101.6468     117-101.8234     118-101.6454     119-101.6298     120-101.7679
     121-101.7504     122-101.7128     123-101.9184     124-101.6681     125-102.1678
     126-101.9166     127-101.6151
```

The point-charge model gives +0.094 eV for the images. Beyond 6.97 Å the 55 far atoms' potentials differ from the model's by +0.004 V, with a scatter of 0.034 V. So E_corr = 0.094 − (+1)(0.004) = +0.091 eV.

E_defect − E_perfect = −2687.0380 − (−2676.5942) = −10.444 eV.

With the second sampling of k the same atoms gave this.

```
   1 F= -.26870289E+04 E0= -.26870289E+04  d E =-.931784E-24
```

There the difference is −2687.0289 − (−2676.5942) = −10.435 eV. The error bar is √(0.009² + 0.034² + 0.004²), which is rounded to 0.04 eV.

Against the pure elements, with E_F = 0, E_f = −10.444 + (0.091) − (−2.857) + (+1)(4.442) = −3.05 ± 0.04 eV. It becomes −3.05 − (−4.41) = 1.36 eV when F-rich and −3.05 − (−4.80) = 1.74 eV when F-poor. The first start shown for this charge has a formation energy lower by 0.898 eV, and that one counts.

##### Charge 0, started as an atom caged in void 2

VASP printed this energy after each step of the relaxation, in eV, and then these last iterations.

```
   1 F= -.26806504E+04 E0= -.26806504E+04  d E =-.504577E-05  mag=     0.9999
   1 F= -.26810305E+04 E0= -.26810302E+04  d E =-.268103E+04  mag=     1.0000
   2 F= -.26815487E+04 E0= -.26815486E+04  d E =-.268155E+04  mag=     1.0000
   3 F= -.26819496E+04 E0= -.26819496E+04  d E =-.268195E+04  mag=     1.0000
   4 F= -.26821285E+04 E0= -.26821285E+04  d E =-.268213E+04  mag=     1.0000
   5 F= -.26821689E+04 E0= -.26821689E+04  d E =-.268217E+04  mag=     1.0000
   6 F= -.26820240E+04 E0= -.26820240E+04  d E =-.268202E+04  mag=     1.0000
   7 F= -.26824239E+04 E0= -.26824239E+04  d E =-.268242E+04  mag=     1.0000
   8 F= -.26822472E+04 E0= -.26822472E+04  d E =-.268225E+04  mag=     1.0000
   9 F= -.26824884E+04 E0= -.26824884E+04  d E =-.268249E+04  mag=     1.0000
  10 F= -.26824340E+04 E0= -.26824340E+04  d E =-.268243E+04  mag=     1.0000
  11 F= -.26825144E+04 E0= -.26825144E+04  d E =-.268251E+04  mag=     1.0000
  12 F= -.26824369E+04 E0= -.26824369E+04  d E =-.268244E+04  mag=     1.0000
  13 F= -.26825196E+04 E0= -.26825196E+04  d E =-.268252E+04  mag=     1.0000
  14 F= -.26824761E+04 E0= -.26824761E+04  d E =-.268248E+04  mag=     1.0000
  15 F= -.26825236E+04 E0= -.26825236E+04  d E =-.268252E+04  mag=     1.0000
  16 F= -.26824676E+04 E0= -.26824676E+04  d E =-.268247E+04  mag=     1.0000
  17 F= -.26825212E+04 E0= -.26825212E+04  d E =-.268252E+04  mag=     1.0000
  18 F= -.26825058E+04 E0= -.26825058E+04  d E =-.268251E+04  mag=     1.0000
  19 F= -.26825118E+04 E0= -.26825118E+04  d E =-.268251E+04  mag=     1.0000
  20 F= -.26825044E+04 E0= -.26825044E+04  d E =-.268250E+04  mag=     1.0000
   1 F= -.26825054E+04 E0= -.26825054E+04  d E =-.122862E-17  mag=     1.0000
   1 F= -.26825250E+04 E0= -.26825250E+04  d E =-.265309E-16  mag=     1.0000

       N       E                     dE             d eps       ncg     rms          rms(c)
DAV:   1    -0.268252496221E+04   -0.26825E+04   -0.76426E-04  1424   0.521E-02    0.148E-02
DAV:   2    -0.268252497894E+04   -0.16730E-04   -0.15022E-04  1360   0.334E-02    0.151E-02
DAV:   3    -0.268252499134E+04   -0.12398E-04   -0.76968E-05  1328   0.218E-02
   1 F= -.26825250E+04 E0= -.26825250E+04  d E =-.265309E-16  mag=     1.0000

  free  energy   TOTEN  =     -2682.52499134 eV
  energy  without entropy=    -2682.52499134  energy(sigma->0) =    -2682.52499134
```

It has 1 hole more than the nominal charges would give. It started from the perfect crystal's positions, slightly shaken. In 23 steps F fell by 1.87 eV, E0 ended at −2682.5250 eV, and the largest force ended at 0.066 eV/Å. The cell's moment is 1.00 μB. The relaxation and the second sampling of k took 289 min of wall time on 16 CPU cores.

Its atoms are F 1 to 73, Zr 74 to 103 and Po 104 to 127. These are the relaxed atoms nearest to the defect, and any others that moved far or hold much spin, with the moments that VASP found in their spheres.

| Atom | From the defect (Å) | Offset x, y, z (Å) | Moved (Å) | Moment (μB) |
|---|---|---|---|---|
| F73 (the defect's) | 0.00 | 0.00 0.00 0.00 |  | 0.02 |
| Zr84 | 1.96 | 0.04 −1.94 0.30 | 0.61 | 0.10 |
| Po115 | 3.10 | −2.11 −1.33 −1.84 | 0.29 | 0.00 |
| Po127 | 3.10 | 2.24 −1.26 −1.74 | 0.38 | 0.00 |
| Po126 | 3.14 | −2.03 −0.79 2.26 | 0.14 | 0.07 |
| Po106 | 3.16 | 2.01 −0.78 2.31 | 0.14 | 0.06 |
| F15 | 3.71 | −0.16 3.60 −0.91 | 0.02 | 0.00 |
| F27 | 3.91 | 0.11 −3.80 −0.93 | 0.38 | 0.00 |
| Po105 | 4.07 | 1.96 3.17 1.63 | 0.03 | 0.01 |
| Po109 | 4.08 | −1.94 3.17 1.70 | 0.02 | 0.01 |
| F2 | 4.18 | 1.92 2.99 −2.19 | 0.02 | 0.00 |
| Zr99 | 4.56 | 3.81 −2.44 0.55 | 0.06 | 0.00 |
| Zr89 | 4.61 | −3.88 −2.44 0.55 | 0.07 | 0.00 |
| Zr87 | 4.68 | −0.23 −3.65 −2.91 | 0.07 | 0.00 |

VASP's levels round the last filled one were these, in eV.

```
 spin component 1
 k-point     1 :       0.2300    0.2700    0.2920
  band No.  band energies     occupation
    623       3.9931      1.00000
    624       4.0821      1.00000
    625       4.1464      1.00000
    626       4.1987      1.00000
    627       4.2725      1.00000
    628       4.3819      1.00000
    629       5.3040      0.00000
    630       5.3492      0.00000
    631       5.3665      0.00000
    632       5.4434      0.00000
    633       5.5207      0.00000
    634       5.5400      0.00000
 spin component 2
 k-point     1 :       0.2300    0.2700    0.2920
  band No.  band energies     occupation
    622       3.9620      1.00000
    623       4.0342      1.00000
    624       4.1118      1.00000
    625       4.1823      1.00000
    626       4.2106      1.00000
    627       4.3489      1.00000
    628       4.6275      0.00000
    629       5.3096      0.00000
    630       5.3575      0.00000
    631       5.3753      0.00000
    632       5.4470      0.00000
    633       5.5243      0.00000
```

The mean potential at the atoms differs from the perfect cell's so that −0.008 eV is added to each, and the perfect cell's highest filled level, 4.241 eV, is taken away. The shares are from VASP's projections on the atoms.

| Spin | Band | Level (eV) | Filling | Atoms spanned | Largest shares |
|---|---|---|---|---|---|
| up | 628 | 0.13 | 1.00 | 17 | Zr84 13%, Po125 10%, Po106 9% |
| up | 629 | 1.06 | 0.00 | 13.1 | Zr84 18%, Zr89 13%, Zr99 11% |
| down | 627 | 0.10 | 1.00 | 22.6 | Po126 9%, Po106 8%, Po113 7% |
| down | 628 | 0.38 | 0.00 | 13.9 | Zr84 14%, Po113 12%, Po125 12% |

E_defect − E_perfect = −2682.5250 − (−2676.5942) = −5.931 eV.

With the second sampling of k the same atoms gave this.

```
   1 F= -.26825245E+04 E0= -.26825245E+04  d E =-.231362E-15  mag=     1.0000
```

There the difference is −2682.5245 − (−2676.5942) = −5.930 eV. The error bar is √(0.000² + 0.006²), which is rounded to 0.01 eV.

Against the pure elements, with E_F = 0, E_f = −5.931 − (−2.857) = −3.07 ± 0.01 eV. It becomes −3.07 − (−4.41) = 1.34 eV when F-rich and −3.07 − (−4.80) = 1.72 eV when F-poor.

Another start, started as an atom caged in void 3, ended at nearly the same energy, in 406 min of wall time on 16 CPU cores.

```
1 F= -.26825126E+04 E0= -.26825126E+04  d E =-.358568E-20  mag=     1.0000
```

Another start, started as an atom caged in void 1, ended at nearly the same energy, in 206 min of wall time on 16 CPU cores.

```
1 F= -.26825099E+04 E0= -.26825099E+04  d E =-.327278E-18  mag=     1.0000
```

##### Charge 0, another start, from the atoms of charge +1

VASP printed this energy after each step of the relaxation, in eV, and then these last iterations.

```
   1 F= -.26827860E+04 E0= -.26827860E+04  d E =-.343833E-11  mag=     1.0000
   1 F= -.26824768E+04 E0= -.26824768E+04  d E =-.268248E+04  mag=     1.0000
   2 F= -.26828344E+04 E0= -.26828344E+04  d E =-.268283E+04  mag=     1.0000
   3 F= -.26827270E+04 E0= -.26827270E+04  d E =-.268273E+04  mag=     1.0000
   4 F= -.26828482E+04 E0= -.26828482E+04  d E =-.268285E+04  mag=     1.0000
   5 F= -.26828242E+04 E0= -.26828242E+04  d E =-.268282E+04  mag=     1.0000
   6 F= -.26828569E+04 E0= -.26828569E+04  d E =-.268286E+04  mag=     1.0000
   7 F= -.26828464E+04 E0= -.26828464E+04  d E =-.268285E+04  mag=     1.0000
   8 F= -.26828453E+04 E0= -.26828453E+04  d E =-.268285E+04  mag=     1.0000
   9 F= -.26828402E+04 E0= -.26828402E+04  d E =-.268284E+04  mag=     1.0000
  10 F= -.26828334E+04 E0= -.26828334E+04  d E =-.268283E+04  mag=     1.0000
  11 F= -.26828118E+04 E0= -.26828118E+04  d E =-.268281E+04  mag=     1.0000
  12 F= -.26828556E+04 E0= -.26828556E+04  d E =-.268286E+04  mag=     1.0000
  13 F= -.26828494E+04 E0= -.26828494E+04  d E =-.268285E+04  mag=     1.0000
   1 F= -.26828504E+04 E0= -.26828504E+04  d E =-.212487E-19  mag=     1.0000

       N       E                     dE             d eps       ncg     rms          rms(c)
DAV:   1    -0.268285041962E+04   -0.26829E+04   -0.16128E-04  1376   0.150E-02    0.905E-03
DAV:   2    -0.268285042034E+04   -0.72105E-06   -0.31687E-05  1344   0.112E-02    0.100E-02
DAV:   3    -0.268285042194E+04   -0.15939E-05   -0.17697E-05  1328   0.645E-03
   1 F= -.26828504E+04 E0= -.26828504E+04  d E =-.212487E-19  mag=     1.0000

  free  energy   TOTEN  =     -2682.85042194 eV
  energy  without entropy=    -2682.85042194  energy(sigma->0) =    -2682.85042194
```

It started from an earlier relaxed structure of charge +1, whose atoms had ended in other places. In 15 steps F fell by 0.06 eV, E0 ended at −2682.8504 eV, and the largest force ended at 0.183 eV/Å. The cell's moment is 1.00 μB. The relaxation and the second sampling of k took 251 min of wall time on 16 CPU cores.

Its atoms are F 1 to 73, Zr 74 to 103 and Po 104 to 127. These are the relaxed atoms nearest to the defect, and any others that moved far or hold much spin, with the moments that VASP found in their spheres.

| Atom | From the defect (Å) | Offset x, y, z (Å) | Moved (Å) | Moment (μB) |
|---|---|---|---|---|
| F73 (the defect's) | 0.00 | 0.00 0.00 0.00 |  | 0.00 |
| Zr82 | 1.92 | 0.52 1.48 −1.11 | 0.24 | 0.01 |
| F2 | 2.49 | 2.38 0.57 −0.44 | 0.20 | 0.00 |
| F15 | 2.60 | −0.47 2.51 0.48 | 1.47 | 0.00 |
| F69 | 2.62 | −1.74 1.37 −1.41 | 0.27 | 0.00 |
| F16 | 2.71 | 0.37 0.11 −2.68 | 0.06 | 0.00 |
| F51 | 3.68 | −3.38 1.28 0.69 | 0.08 | 0.00 |
| Zr79 | 3.71 | 0.48 2.83 2.34 | 0.25 | 0.03 |
| Po109 | 3.73 | −1.52 0.73 3.33 | 0.12 | 0.00 |
| F9 | 3.75 | 2.26 1.83 −2.36 | 0.14 | 0.00 |
| F12 | 3.95 | −0.01 2.91 −2.67 | 0.15 | 0.00 |
| Po105 | 4.05 | 2.31 0.71 3.25 | 0.08 | 0.00 |
| Po127 | 4.09 | 1.94 −3.60 0.03 | 0.33 | −0.01 |
| Po115 | 4.15 | −1.65 −3.81 0.03 | 0.04 | −0.01 |
| Zr84 | 5.39 | 0.34 −4.89 2.24 | 0.04 | 0.17 |
| Po111 | 5.60 | −3.30 4.53 −0.08 | 1.77 | 0.04 |
| Po123 | 6.08 | 5.11 −3.30 0.00 | 1.10 | 0.01 |
| F57 | 6.38 | −5.51 2.30 −2.26 | 0.41 | 0.00 |
| Zr99 | 6.70 | 4.00 −4.87 2.28 | 0.15 | 0.14 |

These pairs are much closer than any of their kind in the perfect crystal: Po–Po at 3.17 Å and Po–Po at 3.19 Å.

VASP's levels round the last filled one were these, in eV.

```
 spin component 1
 k-point     1 :       0.2300    0.2700    0.2920
  band No.  band energies     occupation
    623       4.0033      1.00000
    624       4.0864      1.00000
    625       4.1293      1.00000
    626       4.2640      1.00000
    627       4.2793      1.00000
    628       4.9868      1.00000
    629       5.2928      0.00000
    630       5.3432      0.00000
    631       5.4005      0.00000
    632       5.4872      0.00000
    633       5.5546      0.00000
    634       5.5987      0.00000
 spin component 2
 k-point     1 :       0.2300    0.2700    0.2920
  band No.  band energies     occupation
    622       3.9477      1.00000
    623       4.0163      1.00000
    624       4.0950      1.00000
    625       4.1374      1.00000
    626       4.2782      1.00000
    627       4.2962      1.00000
    628       5.2457      0.00000
    629       5.3598      0.00000
    630       5.4068      0.00000
    631       5.4730      0.00000
    632       5.5023      0.00000
    633       5.5656      0.00000
```

The mean potential at the atoms differs from the perfect cell's so that −0.027 eV is added to each, and the perfect cell's highest filled level, 4.241 eV, is taken away. The shares are from VASP's projections on the atoms.

| Spin | Band | Level (eV) | Filling | Atoms spanned | Largest shares |
|---|---|---|---|---|---|
| up | 628 | 0.72 | 1.00 | 12.3 | Zr84 19%, Zr99 16%, Zr89 8% |
| up | 629 | 1.03 | 0.00 | 17.3 | Zr79 13%, Zr83 9%, Zr74 8% |
| down | 627 | 0.03 | 1.00 | 28.9 | Po113 7%, Zr84 6%, Po117 6% |
| down | 628 | 0.98 | 0.00 | 16 | Zr84 11%, Zr74 11%, Zr89 10% |

The defect, or an ion beside it, has given up one or more of the electrons that its nominal charge would keep. The orbital that holds the electron, or part of it, spans 12.3 atoms and lies near the conduction band's edge, so the electron has gone to the band. Another start for this charge left no carrier in a band, and that one counts as the defect's own state. Its cell's energy is 0.33 eV higher than this, so in this functional it is only metastable.

##### Charge 0, another start, from the atoms of charge −1

VASP printed this energy after each step of the relaxation, in eV, and then these last iterations.

```
   1 F= -.26827390E+04 E0= -.26827373E+04  d E =-.341381E-02  mag=     0.9995
   1 F= -.26824809E+04 E0= -.26824806E+04  d E =-.268248E+04  mag=     1.0000
   2 F= -.26827757E+04 E0= -.26827756E+04  d E =-.268278E+04  mag=     0.9999
   3 F= -.26827279E+04 E0= -.26827279E+04  d E =-.268273E+04  mag=     1.0000
   4 F= -.26828051E+04 E0= -.26828051E+04  d E =-.268281E+04  mag=     1.0000
   5 F= -.26827485E+04 E0= -.26827485E+04  d E =-.268275E+04  mag=     1.0000
   6 F= -.26828066E+04 E0= -.26828066E+04  d E =-.268281E+04  mag=     1.0000
   7 F= -.26827824E+04 E0= -.26827824E+04  d E =-.268278E+04  mag=     1.0000
   8 F= -.26828151E+04 E0= -.26828151E+04  d E =-.268282E+04  mag=     1.0000
   9 F= -.26828111E+04 E0= -.26828111E+04  d E =-.268281E+04  mag=     1.0000
  10 F= -.26828145E+04 E0= -.26828145E+04  d E =-.268281E+04  mag=     1.0000
  11 F= -.26827817E+04 E0= -.26827817E+04  d E =-.268278E+04  mag=     1.0000
  12 F= -.26828151E+04 E0= -.26828151E+04  d E =-.268282E+04  mag=     1.0000
  13 F= -.26828039E+04 E0= -.26828039E+04  d E =-.268280E+04  mag=     1.0000
  14 F= -.26828135E+04 E0= -.26828135E+04  d E =-.268281E+04  mag=     1.0000
  15 F= -.26828007E+04 E0= -.26828007E+04  d E =-.268280E+04  mag=     1.0000
   1 F= -.26828022E+04 E0= -.26828022E+04  d E =-.515676E-09  mag=     1.0000

       N       E                     dE             d eps       ncg     rms          rms(c)
DAV:   1    -0.268280214683E+04   -0.26828E+04   -0.92067E-05  1376   0.162E-02    0.756E-03
DAV:   2    -0.268280215104E+04   -0.42090E-05   -0.23182E-05  1360   0.116E-02    0.843E-03
DAV:   3    -0.268280215210E+04   -0.10617E-05   -0.12693E-05  1328   0.689E-03
   1 F= -.26828022E+04 E0= -.26828022E+04  d E =-.515676E-09  mag=     1.0000

  free  energy   TOTEN  =     -2682.80215210 eV
  energy  without entropy=    -2682.80215210  energy(sigma->0) =    -2682.80215210
```

It started from an earlier relaxed structure of charge −1, whose atoms had ended in other places. In 17 steps F fell by 0.06 eV, E0 ended at −2682.8021 eV, and the largest force ended at 0.176 eV/Å. The cell's moment is 1.00 μB. The relaxation and the second sampling of k took 215 min of wall time on 16 CPU cores.

Its atoms are F 1 to 73, Zr 74 to 103 and Po 104 to 127. These are the relaxed atoms nearest to the defect, and any others that moved far or hold much spin, with the moments that VASP found in their spheres.

| Atom | From the defect (Å) | Offset x, y, z (Å) | Moved (Å) | Moment (μB) |
|---|---|---|---|---|
| F73 (the defect's) | 0.00 | 0.00 0.00 0.00 |  | 0.00 |
| Zr82 | 1.91 | 0.41 1.78 −0.58 | 0.49 | 0.00 |
| F16 | 2.44 | 0.30 0.68 −2.32 | 0.29 | 0.00 |
| F15 | 2.53 | 0.01 2.13 1.37 | 0.34 | 0.00 |
| F2 | 2.57 | 2.31 1.12 0.19 | 0.24 | 0.00 |
| F69 | 2.66 | −1.77 1.84 −0.73 | 0.13 | 0.00 |
| F67 | 3.53 | 0.05 −1.66 −3.12 | 0.15 | 0.00 |
| F9 | 3.62 | 2.13 2.33 −1.77 | 0.21 | 0.00 |
| Po115 | 3.66 | −1.72 −3.18 0.58 | 0.07 | 0.00 |
| Po127 | 3.84 | 2.11 −3.14 0.63 | 0.05 | 0.00 |
| F12 | 3.97 | −0.11 3.33 −2.15 | 0.21 | 0.00 |
| F51 | 4.19 | −3.49 1.88 1.35 | 0.09 | 0.00 |
| Zr101 | 4.24 | 0.04 0.12 −4.24 | 0.20 | 0.00 |
| F66 | 4.31 | −1.73 1.24 −3.75 | 0.13 | 0.00 |
| Po111 | 5.26 | −1.88 4.85 0.78 | 0.32 | 0.04 |
| Po121 | 6.97 | −5.58 1.47 3.90 | 0.11 | 0.11 |

VASP's levels round the last filled one were these, in eV.

```
 spin component 1
 k-point     1 :       0.2300    0.2700    0.2920
  band No.  band energies     occupation
    623       3.9768      1.00000
    624       4.0698      1.00000
    625       4.1069      1.00000
    626       4.1804      1.00000
    627       4.1977      1.00000
    628       4.2339      1.00000
    629       5.3294      0.00000
    630       5.3563      0.00000
    631       5.3932      0.00000
    632       5.4483      0.00000
    633       5.4754      0.00000
    634       5.5077      0.00000
 spin component 2
 k-point     1 :       0.2300    0.2700    0.2920
  band No.  band energies     occupation
    622       3.9744      1.00000
    623       4.0171      1.00000
    624       4.1158      1.00000
    625       4.1602      1.00000
    626       4.2138      1.00000
    627       4.2277      1.00000
    628       4.3985      0.00000
    629       5.3401      0.00000
    630       5.3642      0.00000
    631       5.4034      0.00000
    632       5.4558      0.00000
    633       5.4865      0.00000
```

The mean potential at the atoms differs from the perfect cell's so that −0.003 eV is added to each, and the perfect cell's highest filled level, 4.241 eV, is taken away. The shares are from VASP's projections on the atoms.

| Spin | Band | Level (eV) | Filling | Atoms spanned | Largest shares |
|---|---|---|---|---|---|
| up | 628 | −0.01 | 1.00 | 28.8 | Po113 6%, Po114 6%, Po109 6% |
| up | 629 | 1.09 | 0.00 | 15.8 | Zr89 14%, Zr74 13%, Zr79 10% |
| down | 627 | −0.02 | 1.00 | 28.8 | Po125 7%, Zr94 6%, Po113 6% |
| down | 628 | 0.15 | 0.00 | 12.7 | Po121 16%, Po110 15%, Po122 9% |

The orbital that holds the hole, or part of it, spans 12.7 atoms and lies near the valence band's edge, so the hole has gone to the band. Another start for this charge left no carrier in a band, and that one counts as the defect's own state. Its cell's energy is 0.28 eV higher than this, so in this functional it is only metastable.

Another start ended at nearly the same energy, in 164 min of wall time on 16 CPU cores.

```
1 F= -.26827939E+04 E0= -.26827938E+04  d E =-.401994E-04  mag=     1.0000
```

##### Charge 0, another start, started as an atom caged in void 4

VASP printed this energy after each step of the relaxation, in eV, and then these last iterations.

```
   1 F= -.26804766E+04 E0= -.26804766E+04  d E =-.126536E-07  mag=     1.0000
   1 F= -.26801395E+04 E0= -.26801395E+04  d E =-.268014E+04  mag=     1.0000
   2 F= -.26805998E+04 E0= -.26805998E+04  d E =-.268060E+04  mag=     1.0000
   3 F= -.26807100E+04 E0= -.26807100E+04  d E =-.268071E+04  mag=     1.0000
   4 F= -.26806513E+04 E0= -.26806513E+04  d E =-.268065E+04  mag=     1.0000
   5 F= -.26807547E+04 E0= -.26807547E+04  d E =-.268075E+04  mag=     1.0000
   6 F= -.26807621E+04 E0= -.26807621E+04  d E =-.268076E+04  mag=     1.0000
   7 F= -.26807764E+04 E0= -.26807764E+04  d E =-.268078E+04  mag=     1.0000
   8 F= -.26807799E+04 E0= -.26807799E+04  d E =-.268078E+04  mag=     1.0000
   9 F= -.26808192E+04 E0= -.26808192E+04  d E =-.268082E+04  mag=     1.0000
  10 F= -.26807843E+04 E0= -.26807843E+04  d E =-.268078E+04  mag=     1.0000
  11 F= -.26808516E+04 E0= -.26808516E+04  d E =-.268085E+04  mag=     1.0000
  12 F= -.26808717E+04 E0= -.26808717E+04  d E =-.268087E+04  mag=     1.0000
  13 F= -.26808668E+04 E0= -.26808668E+04  d E =-.268087E+04  mag=     1.0000
  14 F= -.26808783E+04 E0= -.26808783E+04  d E =-.268088E+04  mag=     1.0000
  15 F= -.26808581E+04 E0= -.26808581E+04  d E =-.268086E+04  mag=     1.0000
  16 F= -.26808929E+04 E0= -.26808929E+04  d E =-.268089E+04  mag=     1.0000
  17 F= -.26808889E+04 E0= -.26808889E+04  d E =-.268089E+04  mag=     1.0000
  18 F= -.26809009E+04 E0= -.26809009E+04  d E =-.268090E+04  mag=     1.0000
  19 F= -.26808839E+04 E0= -.26808839E+04  d E =-.268088E+04  mag=     1.0000
  20 F= -.26809070E+04 E0= -.26809070E+04  d E =-.268091E+04  mag=     1.0000
  21 F= -.26808715E+04 E0= -.26808715E+04  d E =-.268087E+04  mag=     1.0000
  22 F= -.26809193E+04 E0= -.26809193E+04  d E =-.268092E+04  mag=     1.0000
  23 F= -.26809117E+04 E0= -.26809117E+04  d E =-.268091E+04  mag=     1.0000
  24 F= -.26809208E+04 E0= -.26809208E+04  d E =-.268092E+04  mag=     1.0000
  25 F= -.26809117E+04 E0= -.26809117E+04  d E =-.268091E+04  mag=     1.0000
  26 F= -.26809224E+04 E0= -.26809224E+04  d E =-.268092E+04  mag=     1.0000
  27 F= -.26808929E+04 E0= -.26808929E+04  d E =-.268089E+04  mag=     1.0000
  28 F= -.26809299E+04 E0= -.26809299E+04  d E =-.268093E+04  mag=     1.0000
  29 F= -.26809283E+04 E0= -.26809283E+04  d E =-.268093E+04  mag=     1.0000
  30 F= -.26809287E+04 E0= -.26809287E+04  d E =-.268093E+04  mag=     1.0000
  31 F= -.26809274E+04 E0= -.26809274E+04  d E =-.268093E+04  mag=     1.0000
  32 F= -.26809249E+04 E0= -.26809249E+04  d E =-.268092E+04  mag=     1.0000
  33 F= -.26809259E+04 E0= -.26809259E+04  d E =-.268093E+04  mag=     1.0000
  34 F= -.26809224E+04 E0= -.26809224E+04  d E =-.268092E+04  mag=     1.0000
  35 F= -.26809299E+04 E0= -.26809299E+04  d E =-.268093E+04  mag=     1.0000
   1 F= -.26809307E+04 E0= -.26809307E+04  d E =-.164973E-31  mag=     1.0000

       N       E                     dE             d eps       ncg     rms          rms(c)
DAV:   1    -0.268093069039E+04   -0.26809E+04   -0.12424E-04  1376   0.199E-02    0.883E-03
DAV:   2    -0.268093069086E+04   -0.47128E-06   -0.28838E-05  1328   0.134E-02    0.100E-02
DAV:   3    -0.268093069373E+04   -0.28718E-05   -0.14737E-05  1328   0.758E-03
   1 F= -.26809307E+04 E0= -.26809307E+04  d E =-.164973E-31  mag=     1.0000

  free  energy   TOTEN  =     -2680.93069373 eV
  energy  without entropy=    -2680.93069373  energy(sigma->0) =    -2680.93069373
```

It has 1 hole more than the nominal charges would give. It started from the perfect crystal's positions, slightly shaken. In 37 steps F fell by 0.45 eV, E0 ended at −2680.9307 eV, and the largest force ended at 0.102 eV/Å. The cell's moment is 1.00 μB. The relaxation and the second sampling of k took 413 min of wall time on 16 CPU cores.

Its atoms are F 1 to 73, Zr 74 to 103 and Po 104 to 127. These are the relaxed atoms nearest to the defect, and any others that moved far or hold much spin, with the moments that VASP found in their spheres.

| Atom | From the defect (Å) | Offset x, y, z (Å) | Moved (Å) | Moment (μB) |
|---|---|---|---|---|
| F73 (the defect's) | 0.00 | 0.00 0.00 0.00 |  | 0.14 |
| Po109 | 2.26 | −0.42 1.78 1.32 | 0.12 | 0.13 |
| F15 | 2.83 | 1.38 2.13 −1.25 | 0.05 | 0.00 |
| Po126 | 3.02 | −0.43 −2.34 1.87 | 0.01 | 0.01 |
| F51 | 3.32 | −2.23 2.11 −1.26 | 0.04 | 0.00 |
| Po115 | 3.49 | −0.43 −2.88 −1.92 | 0.03 | 0.00 |
| F69 | 3.92 | −0.42 2.02 −3.34 | 0.01 | 0.00 |
| Po105 | 4.04 | 3.45 1.67 1.28 | 0.02 | 0.00 |
| Zr79 | 4.10 | 1.52 3.80 0.21 | 0.08 | 0.01 |
| Zr84 | 4.26 | 1.53 −3.96 0.26 | 0.02 | 0.01 |
| Zr82 | 4.41 | 1.69 2.54 −3.18 | 0.03 | 0.00 |
| Zr94 | 4.49 | −2.38 3.80 0.19 | 0.10 | 0.07 |
| F2 | 4.53 | 3.45 1.48 −2.53 | 0.02 | 0.00 |
| Po106 | 4.55 | 3.42 −2.32 1.91 | 0.02 | 0.00 |
| Zr78 | 5.15 | −0.39 3.18 4.03 | 0.12 | 0.24 |

These pairs are much closer than any of their kind in the perfect crystal: Po–F at 2.26 Å.

VASP's levels round the last filled one were these, in eV.

```
 spin component 1
 k-point     1 :       0.2300    0.2700    0.2920
  band No.  band energies     occupation
    623       3.9735      1.00000
    624       4.0787      1.00000
    625       4.1449      1.00000
    626       4.1823      1.00000
    627       4.2038      1.00000
    628       4.5576      1.00000
    629       5.3142      0.00000
    630       5.3377      0.00000
    631       5.3638      0.00000
    632       5.3917      0.00000
    633       5.4612      0.00000
    634       5.5039      0.00000
 spin component 2
 k-point     1 :       0.2300    0.2700    0.2920
  band No.  band energies     occupation
    622       3.8554      1.00000
    623       3.9849      1.00000
    624       4.0850      1.00000
    625       4.1700      1.00000
    626       4.1955      1.00000
    627       4.2144      1.00000
    628       5.1307      0.00000
    629       5.3272      0.00000
    630       5.3573      0.00000
    631       5.3888      0.00000
    632       5.4100      0.00000
    633       5.4704      0.00000
```

The mean potential at the atoms differs from the perfect cell's so that +0.007 eV is added to each, and the perfect cell's highest filled level, 4.241 eV, is taken away. The shares are from VASP's projections on the atoms.

| Spin | Band | Level (eV) | Filling | Atoms spanned | Largest shares |
|---|---|---|---|---|---|
| up | 628 | 0.32 | 1.00 | 8.5 | Zr78 21%, Po109 18%, F73 12% |
| up | 629 | 1.08 | 0.00 | 17.4 | Zr99 12%, Zr84 12%, Zr89 10% |
| down | 627 | −0.02 | 1.00 | 24.7 | Po121 7%, Po125 6%, Po105 6% |
| down | 628 | 0.90 | 0.00 | 9.7 | Zr78 19%, Po109 17%, F73 13% |

E_defect − E_perfect = −2680.9307 − (−2676.5942) = −4.336 eV.

With the second sampling of k the same atoms gave this.

```
   1 F= -.26809192E+04 E0= -.26809192E+04  d E =-.115208E-13  mag=     1.0000
```

There the difference is −2680.9192 − (−2676.5942) = −4.325 eV. The error bar is √(0.011² + 0.006²), which is rounded to 0.01 eV.

Against the pure elements, with E_F = 0, E_f = −4.336 − (−2.857) = −1.48 ± 0.01 eV. It becomes −1.48 − (−4.41) = 2.93 eV when F-rich and −1.48 − (−4.80) = 3.32 eV when F-poor. The first start shown for this charge has a formation energy lower by 1.594 eV, and that one counts.

##### Charge −1

VASP printed this energy after each step of the relaxation, in eV, and then these last iterations.

```
   1 F= -.26781714E+04 E0= -.26781714E+04  d E =-.477351E-18
   1 F= -.26781316E+04 E0= -.26781316E+04  d E =-.267813E+04
   2 F= -.26783638E+04 E0= -.26783638E+04  d E =-.267836E+04
   3 F= -.26783638E+04 E0= -.26783638E+04  d E =-.267836E+04
   4 F= -.26784360E+04 E0= -.26784360E+04  d E =-.267844E+04
   5 F= -.26783813E+04 E0= -.26783813E+04  d E =-.267838E+04
   6 F= -.26784954E+04 E0= -.26784954E+04  d E =-.267850E+04
   7 F= -.26784853E+04 E0= -.26784853E+04  d E =-.267849E+04
   8 F= -.26785028E+04 E0= -.26785028E+04  d E =-.267850E+04
   9 F= -.26784786E+04 E0= -.26784786E+04  d E =-.267848E+04
  10 F= -.26785106E+04 E0= -.26785106E+04  d E =-.267851E+04
  11 F= -.26785039E+04 E0= -.26785039E+04  d E =-.267850E+04
  12 F= -.26785139E+04 E0= -.26785139E+04  d E =-.267851E+04
  13 F= -.26785048E+04 E0= -.26785048E+04  d E =-.267850E+04
  14 F= -.26785147E+04 E0= -.26785147E+04  d E =-.267851E+04
  15 F= -.26785026E+04 E0= -.26785026E+04  d E =-.267850E+04
  16 F= -.26785163E+04 E0= -.26785163E+04  d E =-.267852E+04
  17 F= -.26785014E+04 E0= -.26785014E+04  d E =-.267850E+04
   1 F= -.26785015E+04 E0= -.26785015E+04  d E =-.170036E-13

       N       E                     dE             d eps       ncg     rms          rms(c)
DAV:   1    -0.267850177153E+04   -0.26785E+04   -0.25937E-03   832   0.139E-01    0.965E-02
DAV:   2    -0.267850150524E+04    0.26629E-03   -0.20754E-03   856   0.905E-02    0.606E-02
DAV:   3    -0.267850152379E+04   -0.18555E-04   -0.10818E-04   688   0.344E-02    0.276E-02
DAV:   4    -0.267850153000E+04   -0.62036E-05   -0.64879E-05   688   0.313E-02
   1 F= -.26785015E+04 E0= -.26785015E+04  d E =-.170036E-13

  free  energy   TOTEN  =     -2678.50153000 eV
  energy  without entropy=    -2678.50153000  energy(sigma->0) =    -2678.50153000
```

At this charge every ion could keep its nominal one. It started from PET-MAD's structure, slightly shaken. In 19 steps F fell by 0.33 eV, E0 ended at −2678.5015 eV, and the largest force ended at 0.219 eV/Å. Its electrons are even in number, and this run had no unpaired spins. The relaxation and the second sampling of k took 81 min of wall time on 16 CPU cores.

Its atoms are F 1 to 73, Zr 74 to 103 and Po 104 to 127. These are the relaxed atoms nearest to the defect, and any others that moved far.

| Atom | From the defect (Å) | Offset x, y, z (Å) | Moved (Å) |
|---|---|---|---|
| F73 (the defect's) | 0.00 | 0.00 0.00 0.00 |  |
| Zr82 | 1.92 | 0.40 1.79 −0.56 | 0.47 |
| F16 | 2.43 | 0.32 0.69 −2.31 | 0.29 |
| F15 | 2.51 | 0.00 2.08 1.41 | 0.30 |
| F2 | 2.56 | 2.30 1.11 0.20 | 0.24 |
| F69 | 2.65 | −1.78 1.82 −0.73 | 0.12 |
| F67 | 3.51 | 0.05 −1.66 −3.09 | 0.14 |
| F9 | 3.62 | 2.13 2.35 −1.74 | 0.19 |
| Po115 | 3.68 | −1.72 −3.19 0.61 | 0.05 |
| Po127 | 3.86 | 2.11 −3.16 0.67 | 0.02 |
| F12 | 3.96 | −0.12 3.33 −2.14 | 0.20 |
| F51 | 4.20 | −3.51 1.85 1.36 | 0.07 |
| Zr101 | 4.22 | 0.04 0.12 −4.22 | 0.19 |
| F66 | 4.30 | −1.73 1.25 −3.73 | 0.13 |
| Po111 | 5.22 | −1.94 4.78 0.80 | 0.31 |

VASP's levels round the last filled one were these, in eV.

```
 k-point     1 :       0.2300    0.2700    0.2920
  band No.  band energies     occupation
    623       4.0054      2.00000
    624       4.0834      2.00000
    625       4.1139      2.00000
    626       4.2045      2.00000
    627       4.2161      2.00000
    628       4.2639      2.00000
    629       5.3263      0.00000
    630       5.3634      0.00000
    631       5.3849      0.00000
    632       5.4337      0.00000
    633       5.4517      0.00000
    634       5.4967      0.00000
```

The mean potential at the atoms differs from the perfect cell's so that −0.013 eV is added to each, and the perfect cell's highest filled level, 4.241 eV, is taken away. The shares are from VASP's projections on the atoms.

| Band | Level (eV) | Filling | Atoms spanned | Largest shares |
|---|---|---|---|---|
| 628 | 0.01 | 1.00 | 26.1 | Po121 8%, Po110 7%, Po122 6% |
| 629 | 1.07 | 0.00 | 16.6 | Zr99 11%, Zr84 10%, Zr89 9% |

VASP's potentials at the atoms were these, in eV.

```
       1 -80.8358       2 -80.6245       3 -80.9466       4 -81.3463       5 -81.3184
       6 -81.8820       7 -81.0085       8 -81.8399       9 -80.4795      10 -81.5614
      11 -81.7484      12 -80.8090      13 -80.8169      14 -81.7264      15 -81.0027
      16 -81.5535      17 -82.2033      18 -81.6779      19 -81.0216      20 -81.8103
      21 -80.6947      22 -81.5074      23 -82.2349      24 -81.7608      25 -80.9547
      26 -80.5401      27 -81.0100      28 -81.5190      29 -81.2948      30 -81.9585
      31 -81.0115      32 -81.7684      33 -80.4685      34 -81.5015      35 -81.7444
      36 -81.3588      37 -80.8518      38 -81.6888      39 -81.0160      40 -81.4203
      41 -82.3147      42 -81.7410      43 -81.0598      44 -81.7339      45 -80.6451
      46 -81.5679      47 -82.3046      48 -81.7241      49 -80.9270      50 -80.5180
      51 -80.9414      52 -81.3706      53 -81.3522      54 -81.9761      55 -81.0416
      56 -81.7888      57 -80.4698      58 -81.5720      59 -81.7557      60 -81.3192
      61 -80.9153      62 -81.7216      63 -81.0158      64 -81.4314      65 -82.3055
      66 -81.7090      67 -80.9265      68 -81.8221      69 -80.6190      70 -81.6005
      71 -82.2865      72 -81.7130      73 -79.4843      74 -85.2246      75 -87.2024
      76 -87.6456      77 -86.9190      78 -86.2922      79 -85.2864      80 -87.2666
      81 -87.6307      82 -86.8468      83 -86.3296      84 -85.2426      85 -87.1528
      86 -87.6885      87 -86.9289      88 -86.3612      89 -85.2756      90 -87.2238
      91 -87.6565      92 -86.9302      93 -86.3609      94 -85.1133      95 -87.2240
      96 -87.6720      97 -86.9317      98 -86.3452      99 -85.2806     100 -87.2059
     101 -87.5237     102 -86.9368     103 -86.3359     104-101.7470     105-101.7352
     106-101.6926     107-101.6852     108-101.7215     109-101.7552     110-101.6211
     111-101.3594     112-101.7861     113-101.7689     114-101.5853     115-101.9009
     116-101.7100     117-101.7889     118-101.6095     119-101.5928     120-101.7982
     121-101.7341     122-101.6585     123-101.9222     124-101.7113     125-101.8342
     126-101.6765     127-101.6199
```

The point-charge model gives +0.094 eV for the images. Beyond 6.97 Å the 54 far atoms' potentials differ from the model's by −0.022 V, with a scatter of 0.040 V. So E_corr = 0.094 − (−1)(−0.022) = +0.072 eV.

E_defect − E_perfect = −2678.5015 − (−2676.5942) = −1.907 eV.

With the second sampling of k the same atoms gave this.

```
   1 F= -.26784969E+04 E0= -.26784969E+04  d E =-.830671E-17
```

There the difference is −2678.4969 − (−2676.5942) = −1.903 eV. The error bar is √(0.005² + 0.040² + 0.021²), which is rounded to 0.05 eV.

Against the pure elements, with E_F = 0, E_f = −1.907 + (0.072) − (−2.857) + (−1)(4.442) = −3.42 ± 0.05 eV. It becomes −3.42 − (−4.41) = 0.99 eV when F-rich and −3.42 − (−4.80) = 1.38 eV when F-poor.

##### Charge −1, another start, from the atoms of charge 0

VASP printed this energy after each step of the relaxation, in eV, and then these last iterations.

```
   1 F= -.26778656E+04 E0= -.26778656E+04  d E =-.404816E-19
   1 F= -.26777965E+04 E0= -.26777965E+04  d E =-.267780E+04
   2 F= -.26779561E+04 E0= -.26779561E+04  d E =-.267796E+04
   3 F= -.26778486E+04 E0= -.26778486E+04  d E =-.267785E+04
   4 F= -.26779912E+04 E0= -.26779912E+04  d E =-.267799E+04
   5 F= -.26779943E+04 E0= -.26779943E+04  d E =-.267799E+04
   6 F= -.26780012E+04 E0= -.26780012E+04  d E =-.267800E+04
   7 F= -.26779868E+04 E0= -.26779868E+04  d E =-.267799E+04
   8 F= -.26780070E+04 E0= -.26780070E+04  d E =-.267801E+04
   9 F= -.26779909E+04 E0= -.26779909E+04  d E =-.267799E+04
  10 F= -.26780138E+04 E0= -.26780138E+04  d E =-.267801E+04
  11 F= -.26779867E+04 E0= -.26779867E+04  d E =-.267799E+04
  12 F= -.26780182E+04 E0= -.26780182E+04  d E =-.267802E+04
  13 F= -.26780157E+04 E0= -.26780157E+04  d E =-.267802E+04
  14 F= -.26780198E+04 E0= -.26780198E+04  d E =-.267802E+04
  15 F= -.26780147E+04 E0= -.26780147E+04  d E =-.267801E+04
  16 F= -.26780207E+04 E0= -.26780207E+04  d E =-.267802E+04
   1 F= -.26780182E+04 E0= -.26780182E+04  d E =-.375400E-31

       N       E                     dE             d eps       ncg     rms          rms(c)
...
DAV:   3    -0.267800822667E+04    0.13374E+00   -0.73915E-01  1488   0.200E+00    0.279E+00
DAV:   4    -0.267801913957E+04   -0.10913E-01   -0.24403E-01  1792   0.131E+00    0.909E-01
DAV:   5    -0.267801782682E+04    0.13128E-02   -0.52344E-02  1704   0.768E-01    0.591E-01
DAV:   6    -0.267801857963E+04   -0.75282E-03   -0.10371E-02  1824   0.241E-01    0.332E-01
DAV:   7    -0.267801817665E+04    0.40298E-03   -0.25357E-03  1224   0.135E-01    0.200E-01
DAV:   8    -0.267801822580E+04   -0.49151E-04   -0.10834E-03  1000   0.844E-02
   1 F= -.26780182E+04 E0= -.26780182E+04  d E =-.375400E-31

  free  energy   TOTEN  =     -2678.01822580 eV
  energy  without entropy=    -2678.01822580  energy(sigma->0) =    -2678.01822580
```

At this charge every ion could keep its nominal one. It started from an earlier relaxed structure of charge 0, whose atoms had ended in other places. In 18 steps F fell by 0.15 eV, E0 ended at −2678.0182 eV, and the largest force ended at 0.078 eV/Å. Its electrons are even in number, and this run had no unpaired spins. The relaxation and the second sampling of k took 89 min of wall time on 16 CPU cores.

Its atoms are F 1 to 73, Zr 74 to 103 and Po 104 to 127. These are the relaxed atoms nearest to the defect, and any others that moved far.

| Atom | From the defect (Å) | Offset x, y, z (Å) | Moved (Å) |
|---|---|---|---|
| F73 (the defect's) | 0.00 | 0.00 0.00 0.00 |  |
| Zr84 | 2.00 | 0.02 −1.95 0.45 | 0.42 |
| Po115 | 3.03 | −2.11 −1.24 −1.79 | 0.22 |
| Po127 | 3.04 | 2.20 −1.18 −1.72 | 0.33 |
| Po126 | 3.12 | −2.06 −0.65 2.24 | 0.16 |
| Po106 | 3.12 | 2.03 −0.64 2.29 | 0.16 |
| F15 | 3.84 | −0.17 3.72 −0.94 | 0.01 |
| F27 | 3.86 | 0.11 −3.75 −0.93 | 0.30 |
| Po105 | 4.13 | 1.93 3.28 1.61 | 0.01 |
| Po109 | 4.17 | −1.92 3.29 1.68 | 0.04 |
| F2 | 4.27 | 1.91 3.11 −2.22 | 0.01 |
| Zr99 | 4.50 | 3.81 −2.33 0.55 | 0.03 |
| Zr87 | 4.55 | −0.22 −3.51 −2.89 | 0.05 |
| Zr89 | 4.58 | −3.91 −2.33 0.55 | 0.04 |

VASP's levels round the last filled one were these, in eV.

```
 k-point     1 :       0.2300    0.2700    0.2920
  band No.  band energies     occupation
    623       4.0340      2.00000
    624       4.1047      2.00000
    625       4.1538      2.00000
    626       4.2202      2.00000
    627       4.3216      2.00000
    628       4.3960      2.00000
    629       5.3318      0.00000
    630       5.3437      0.00000
    631       5.3854      0.00000
    632       5.4266      0.00000
    633       5.5017      0.00000
    634       5.5238      0.00000
```

The mean potential at the atoms differs from the perfect cell's so that −0.016 eV is added to each, and the perfect cell's highest filled level, 4.241 eV, is taken away. The shares are from VASP's projections on the atoms.

| Band | Level (eV) | Filling | Atoms spanned | Largest shares |
|---|---|---|---|---|
| 628 | 0.14 | 1.00 | 15.5 | Zr84 16%, Po125 10%, Po106 9% |
| 629 | 1.07 | 0.00 | 14.2 | Zr79 15%, Zr74 12%, Zr94 10% |

VASP's potentials at the atoms were these, in eV.

```
       1 -80.8598       2 -80.5643       3 -81.0000       4 -81.4645       5 -81.3451
       6 -81.9421       7 -80.9801       8 -81.7088       9 -80.4901      10 -81.5482
      11 -81.7190      12 -81.3574      13 -80.7663      14 -81.7378      15 -81.0023
      16 -81.4332      17 -82.3393      18 -81.7023      19 -81.0047      20 -81.7102
      21 -80.6714      22 -81.5888      23 -82.2431      24 -81.7245      25 -80.8914
      26 -80.6290      27 -81.0582      28 -81.4791      29 -81.3984      30 -81.9489
      31 -81.0164      32 -81.8015      33 -80.4773      34 -81.5845      35 -81.7571
      36 -81.3569      37 -80.7871      38 -81.7108      39 -80.9882      40 -81.4012
      41 -82.3215      42 -81.7040      43 -80.9949      44 -81.8188      45 -80.5942
      46 -81.5588      47 -82.2235      48 -81.7256      49 -80.8499      50 -80.4595
      51 -80.9866      52 -81.4806      53 -81.3109      54 -81.9518      55 -80.9954
      56 -81.8003      57 -80.4444      58 -81.5566      59 -81.7386      60 -81.2844
      61 -80.8095      62 -81.6915      63 -80.8796      64 -81.3382      65 -82.2724
      66 -81.7064      67 -81.0164      68 -81.7177      69 -80.6712      70 -81.5259
      71 -82.2280      72 -81.6930      73 -78.9476      74 -85.2427      75 -87.2053
      76 -87.6343      77 -86.9669      78 -86.3401      79 -85.2791      80 -87.2282
      81 -87.6189      82 -86.9810      83 -86.3675      84 -85.3467      85 -87.1802
      86 -87.6650      87 -87.0530      88 -86.3042      89 -85.2627      90 -87.2141
      91 -87.6375      92 -86.8587      93 -86.2474      94 -85.2447      95 -87.1814
      96 -87.6456      97 -86.9382      98 -86.2162      99 -85.2027     100 -87.1681
     101 -87.6262     102 -86.7685     103 -86.3090     104-101.8017     105-101.7384
     106-101.4796     107-101.9586     108-101.7333     109-101.8087     110-101.6354
     111-101.6296     112-101.7635     113-101.6298     114-101.6835     115-101.8161
     116-101.6768     117-101.7896     118-101.6603     119-101.6295     120-101.7397
     121-101.7098     122-101.6728     123-101.9394     124-101.7241     125-101.6627
     126-101.4921     127-101.4862
```

The point-charge model gives +0.094 eV for the images. Beyond 6.97 Å the 58 far atoms' potentials differ from the model's by −0.036 V, with a scatter of 0.026 V. So E_corr = 0.094 − (−1)(−0.036) = +0.058 eV.

E_defect − E_perfect = −2678.0182 − (−2676.5942) = −1.424 eV.

With the second sampling of k the same atoms gave this.

```
   1 F= -.26780223E+04 E0= -.26780223E+04  d E =-.633853E-51
```

There the difference is −2678.0223 − (−2676.5942) = −1.428 eV. The error bar is √(0.004² + 0.026² + 0.006²), which is rounded to 0.03 eV.

Against the pure elements, with E_F = 0, E_f = −1.424 + (0.058) − (−2.857) + (−1)(4.442) = −2.95 ± 0.03 eV. It becomes −2.95 − (−4.41) = 1.46 eV when F-rich and −2.95 − (−4.80) = 1.85 eV when F-poor. The first start shown for this charge has a formation energy lower by 0.469 eV, and that one counts.

##### Its transition levels

Its lowest states cross where E_F = (−3.42 − (−3.95))/2 = 0.27 eV, from +1 to −1.

#### The F-on-Po antisite, on site Po5

##### Charge +1

VASP printed this energy after each step of the relaxation, in eV, and then these last iterations.

```
   1 F= -.26256053E+04 E0= -.26256053E+04  d E =-.779839E-11
   1 F= -.26265554E+04 E0= -.26265554E+04  d E =-.262656E+04
   2 F= -.26271479E+04 E0= -.26271479E+04  d E =-.262715E+04
   3 F= -.26276456E+04 E0= -.26276456E+04  d E =-.262765E+04
   4 F= -.26280501E+04 E0= -.26280501E+04  d E =-.262805E+04
   5 F= -.26283738E+04 E0= -.26283738E+04  d E =-.262837E+04
   6 F= -.26285865E+04 E0= -.26285865E+04  d E =-.262859E+04
   7 F= -.26287368E+04 E0= -.26287368E+04  d E =-.262874E+04
   8 F= -.26288255E+04 E0= -.26288255E+04  d E =-.262883E+04
   9 F= -.26288214E+04 E0= -.26288214E+04  d E =-.262882E+04
  10 F= -.26288969E+04 E0= -.26288969E+04  d E =-.262890E+04
  11 F= -.26288869E+04 E0= -.26288869E+04  d E =-.262889E+04
  12 F= -.26289746E+04 E0= -.26289746E+04  d E =-.262897E+04
  13 F= -.26289258E+04 E0= -.26289258E+04  d E =-.262893E+04
  14 F= -.26290170E+04 E0= -.26290170E+04  d E =-.262902E+04
  15 F= -.26289834E+04 E0= -.26289834E+04  d E =-.262898E+04
  16 F= -.26290258E+04 E0= -.26290258E+04  d E =-.262903E+04
  17 F= -.26290182E+04 E0= -.26290182E+04  d E =-.262902E+04
  18 F= -.26290294E+04 E0= -.26290294E+04  d E =-.262903E+04
  19 F= -.26290235E+04 E0= -.26290235E+04  d E =-.262902E+04
  20 F= -.26290311E+04 E0= -.26290311E+04  d E =-.262903E+04
  21 F= -.26290247E+04 E0= -.26290247E+04  d E =-.262902E+04
  22 F= -.26290315E+04 E0= -.26290315E+04  d E =-.262903E+04
  23 F= -.26290249E+04 E0= -.26290249E+04  d E =-.262902E+04
   1 F= -.26290248E+04 E0= -.26290248E+04  d E =-.939268E-15

       N       E                     dE             d eps       ncg     rms          rms(c)
DAV:   1    -0.262902485021E+04   -0.26290E+04   -0.10253E-03   832   0.110E-01    0.537E-02
DAV:   2    -0.262902478054E+04    0.69673E-04   -0.77918E-04   840   0.592E-02    0.331E-02
DAV:   3    -0.262902479459E+04   -0.14051E-04   -0.41113E-05   680   0.239E-02    0.174E-02
DAV:   4    -0.262902478494E+04    0.96551E-05   -0.35724E-05   680   0.248E-02
   1 F= -.26290248E+04 E0= -.26290248E+04  d E =-.939268E-15

  free  energy   TOTEN  =     -2629.02478494 eV
  energy  without entropy=    -2629.02478494  energy(sigma->0) =    -2629.02478494
```

At this charge every ion could keep its nominal one. It started from the perfect crystal's positions, slightly shaken. In 25 steps F fell by 3.42 eV, E0 ended at −2629.0248 eV, and the largest force ended at 0.135 eV/Å. Its electrons are even in number, and this run had no unpaired spins. The relaxation and the second sampling of k took 47 min of wall time on 16 CPU cores.

Its atoms are F 1 to 73, Zr 74 to 103 and Po 104 to 126. These are the relaxed atoms nearest to the defect, and any others that moved far.

| Atom | From the defect (Å) | Offset x, y, z (Å) | Moved (Å) |
|---|---|---|---|
| F25 (the defect's) | 0.00 | 0.00 0.00 0.00 | 1.62 |
| Zr75 | 2.16 | −1.79 0.73 0.98 | 0.19 |
| Zr90 | 2.16 | 1.78 0.72 0.99 | 0.19 |
| F49 | 2.31 | 0.00 1.57 1.70 | 0.43 |
| F47 | 2.72 | 2.24 −1.30 0.84 | 0.08 |
| F10 | 2.73 | −2.25 −1.30 0.83 | 0.07 |
| F18 | 2.76 | −0.01 −2.33 1.47 | 0.12 |
| F42 | 2.85 | 1.50 2.41 −0.27 | 0.17 |
| F23 | 2.86 | −1.51 2.41 −0.29 | 0.17 |
| F5 | 3.27 | −1.54 −0.03 2.89 | 0.11 |
| F37 | 3.27 | 1.53 −0.03 2.90 | 0.11 |
| F57 | 3.55 | 0.00 2.69 −2.32 | 0.76 |
| F1 | 3.66 | −1.83 −3.01 −0.99 | 0.04 |
| F13 | 3.66 | 1.85 −3.00 −1.00 | 0.05 |

VASP's levels round the last filled one were these, in eV.

```
 k-point     1 :       0.2300    0.2700    0.2920
  band No.  band energies     occupation
    614       3.8041      2.00000
    615       3.9408      2.00000
    616       3.9648      2.00000
    617       4.0079      2.00000
    618       4.0648      2.00000
    619       4.1127      2.00000
    620       5.1562      0.00000
    621       5.1755      0.00000
    622       5.2079      0.00000
    623       5.2682      0.00000
    624       5.3114      0.00000
    625       5.3449      0.00000
```

The mean potential at the atoms differs from the perfect cell's so that +0.136 eV is added to each, and the perfect cell's highest filled level, 4.241 eV, is taken away. The shares are from VASP's projections on the atoms.

| Band | Level (eV) | Filling | Atoms spanned | Largest shares |
|---|---|---|---|---|
| 619 | 0.01 | 1.00 | 25.6 | Po109 6%, Po120 6%, Po105 5% |
| 620 | 1.05 | 0.00 | 18.7 | Zr89 12%, Zr74 11%, Zr79 10% |

VASP's potentials at the atoms were these, in eV.

```
       1 -80.8916       2 -80.6842       3 -81.1335       4 -81.5131       5 -81.7241
       6 -81.9850       7 -81.1165       8 -81.9512       9 -80.5833      10 -81.5821
      11 -81.7245      12 -81.4608      13 -80.8056      14 -81.7865      15 -81.1357
      16 -81.5068      17 -82.4317      18 -81.7451      19 -81.1232      20 -81.9267
      21 -80.7503      22 -81.6979      23 -82.2326      24 -81.7443      25 -81.5249
      26 -80.9363      27 -80.6785      28 -81.1047      29 -81.5355      30 -81.4374
      31 -81.9792      32 -81.2205      33 -81.9675      34 -80.5732      35 -81.6901
      36 -81.8445      37 -81.7474      38 -81.3239      39 -81.7855      40 -81.1814
      41 -81.4746      42 -82.3104      43 -81.8656      44 -81.3845      45 -82.0072
      46 -80.7348      47 -81.5915      48 -82.3617      49 -81.4002      50 -81.3651
      51 -80.6433      52 -81.1047      53 -81.6400      54 -81.4331      55 -82.1572
      56 -81.3916      57 -82.2390      58 -80.5588      59 -81.7334      60 -81.8504
      61 -81.4608      62 -80.8804      63 -81.6973      64 -81.1149      65 -81.5907
      66 -82.3943      67 -81.8696      68 -81.2262      69 -82.0011      70 -80.7360
      71 -81.7423      72 -82.3203      73 -81.7383      74 -85.3752      75 -87.7736
      76 -87.7164      77 -87.1157      78 -86.5152      79 -85.4878      80 -87.4023
      81 -87.6906      82 -87.1351      83 -86.5535      84 -85.3937      85 -87.3858
      86 -87.7773      87 -87.1077      88 -86.5098      89 -85.4485      90 -87.7793
      91 -87.9387      92 -87.1272      93 -86.5331      94 -85.3755      95 -87.3249
      96 -87.9359      97 -87.0935      98 -86.4483      99 -85.4131     100 -87.3466
     101 -87.7616     102 -87.1082     103 -86.4846     104-101.9383     105-101.8301
     106-101.7409     107-102.0210     108-101.9371     109-101.7250     110-101.7037
     111-101.9390     112-101.8650     113-101.7783     114-102.0239     115-101.7949
     116-101.8837     117-101.7848     118-101.7038     119-101.8541     120-101.8388
     121-101.7894     122-102.0212     123-101.7999     124-101.8979     125-101.7509
     126-101.7029
```

The point-charge model gives +0.094 eV for the images. Beyond 6.97 Å the 39 far atoms' potentials differ from the model's by +0.123 V, with a scatter of 0.037 V. So E_corr = 0.094 − (+1)(0.123) = −0.028 eV.

E_defect − E_perfect = −2629.0248 − (−2676.5942) = 47.569 eV.

With the second sampling of k the same atoms gave this.

```
   1 F= -.26290258E+04 E0= -.26290258E+04  d E =-.771654E-13
```

There the difference is −2629.0258 − (−2676.5942) = 47.568 eV. The error bar is √(0.001² + 0.037² + 0.013²), which is rounded to 0.04 eV.

Against the pure elements, with E_F = 0, E_f = 47.569 + (−0.028) + (−59.029) − (−2.857) + (+1)(4.442) = −4.19 ± 0.04 eV. It becomes −4.19 + (0.09) − (−4.41) = 0.31 eV when F-rich and −4.19 + (−0.68) − (−4.80) = −0.07 eV when F-poor.

##### Charge 0

VASP printed this energy after each step of the relaxation, in eV, and then these last iterations.

```
   1 F= -.26231411E+04 E0= -.26231405E+04  d E =-.112684E-02  mag=     1.0000
   1 F= -.26232455E+04 E0= -.26232436E+04  d E =-.262325E+04  mag=     1.0000
   2 F= -.26225822E+04 E0= -.26225789E+04  d E =-.262258E+04  mag=     1.0000
   3 F= -.26236621E+04 E0= -.26236595E+04  d E =-.262366E+04  mag=     1.0000
   4 F= -.26230683E+04 E0= -.26230683E+04  d E =-.262307E+04  mag=     1.0000
   5 F= -.26238069E+04 E0= -.26238069E+04  d E =-.262381E+04  mag=     1.0000
   6 F= -.26236694E+04 E0= -.26236694E+04  d E =-.262367E+04  mag=     1.0000
   7 F= -.26238923E+04 E0= -.26238923E+04  d E =-.262389E+04  mag=     1.0000
   8 F= -.26238834E+04 E0= -.26238834E+04  d E =-.262388E+04  mag=     1.0000
   9 F= -.26239243E+04 E0= -.26239243E+04  d E =-.262392E+04  mag=     1.0000
  10 F= -.26238389E+04 E0= -.26238389E+04  d E =-.262384E+04  mag=     1.0000
  11 F= -.26240068E+04 E0= -.26240068E+04  d E =-.262401E+04  mag=     1.0000
  12 F= -.26239489E+04 E0= -.26239489E+04  d E =-.262395E+04  mag=     1.0000
  13 F= -.26240276E+04 E0= -.26240276E+04  d E =-.262403E+04  mag=     1.0000
  14 F= -.26239819E+04 E0= -.26239819E+04  d E =-.262398E+04  mag=     1.0000
  15 F= -.26240383E+04 E0= -.26240383E+04  d E =-.262404E+04  mag=     1.0000
  16 F= -.26240113E+04 E0= -.26240113E+04  d E =-.262401E+04  mag=     1.0000
  17 F= -.26240455E+04 E0= -.26240455E+04  d E =-.262405E+04  mag=     1.0000
  18 F= -.26240273E+04 E0= -.26240273E+04  d E =-.262403E+04  mag=     1.0000
  19 F= -.26240375E+04 E0= -.26240375E+04  d E =-.262404E+04  mag=     1.0000
  20 F= -.26240298E+04 E0= -.26240298E+04  d E =-.262403E+04  mag=     1.0000
  21 F= -.26240449E+04 E0= -.26240449E+04  d E =-.262404E+04  mag=     1.0000
  22 F= -.26240053E+04 E0= -.26240053E+04  d E =-.262401E+04  mag=     1.0000
  23 F= -.26240467E+04 E0= -.26240467E+04  d E =-.262405E+04  mag=     1.0000
  24 F= -.26240359E+04 E0= -.26240359E+04  d E =-.262404E+04  mag=     1.0000
   1 F= -.26240369E+04 E0= -.26240369E+04  d E =-.225184E-28  mag=     1.0000

       N       E                     dE             d eps       ncg     rms          rms(c)
DAV:   1    -0.262403684771E+04   -0.26240E+04   -0.68333E-05  1336   0.137E-02    0.607E-03
DAV:   2    -0.262403685438E+04   -0.66649E-05   -0.20574E-05  1312   0.106E-02    0.655E-03
DAV:   3    -0.262403685524E+04   -0.86473E-06   -0.12394E-05  1312   0.661E-03
   1 F= -.26240369E+04 E0= -.26240369E+04  d E =-.225184E-28  mag=     1.0000

  free  energy   TOTEN  =     -2624.03685524 eV
  energy  without entropy=    -2624.03685524  energy(sigma->0) =    -2624.03685524
```

It has 1 electron more than the nominal charges would give. It started from PET-MAD's structure, with the bonds round one or two ions bent to hold the extra charge, slightly shaken. In 26 steps F fell by 0.90 eV, E0 ended at −2624.0369 eV, and the largest force ended at 0.183 eV/Å. The cell's moment is 1.00 μB. The relaxation and the second sampling of k took 228 min of wall time on 16 CPU cores.

Its atoms are F 1 to 73, Zr 74 to 103 and Po 104 to 126. These are the relaxed atoms nearest to the defect, and any others that moved far or hold much spin, with the moments that VASP found in their spheres.

| Atom | From the defect (Å) | Offset x, y, z (Å) | Moved (Å) | Moment (μB) |
|---|---|---|---|---|
| F25 (the defect's) | 0.00 | 0.00 0.00 0.00 | 1.59 | 0.00 |
| Zr75 | 2.17 | −1.79 0.73 0.99 | 0.19 | 0.00 |
| Zr90 | 2.18 | 1.79 0.74 1.00 | 0.18 | 0.00 |
| F49 | 2.31 | 0.00 1.57 1.69 | 0.41 | 0.00 |
| F47 | 2.72 | 2.24 −1.29 0.83 | 0.06 | 0.00 |
| F10 | 2.73 | −2.24 −1.30 0.85 | 0.07 | 0.00 |
| F18 | 2.76 | −0.01 −2.32 1.49 | 0.11 | 0.00 |
| F23 | 2.87 | −1.51 2.42 −0.27 | 0.16 | 0.00 |
| F42 | 2.89 | 1.56 2.42 −0.27 | 0.14 | 0.00 |
| F37 | 3.27 | 1.51 −0.03 2.90 | 0.10 | 0.00 |
| F5 | 3.29 | −1.54 −0.02 2.91 | 0.10 | 0.00 |
| F57 | 3.56 | 0.03 2.72 −2.30 | 0.74 | 0.00 |
| F13 | 3.66 | 1.84 −3.00 −0.99 | 0.04 | 0.00 |
| F1 | 3.68 | −1.88 −3.01 −0.97 | 0.05 | 0.00 |
| Zr88 | 4.34 | 2.12 2.89 −2.45 | 0.22 | 0.16 |
| F69 | 5.80 | 3.93 3.75 −2.00 | 0.35 | 0.01 |
| Zr93 | 6.84 | 5.71 2.81 −2.52 | 0.14 | 0.15 |
| Zr89 | 7.73 | 3.82 3.25 −5.89 | 0.20 | 0.24 |

VASP's levels round the last filled one were these, in eV.

```
 spin component 1
 k-point     1 :       0.2300    0.2700    0.2920
  band No.  band energies     occupation
    615       3.8958      1.00000
    616       3.9342      1.00000
    617       3.9885      1.00000
    618       4.0387      1.00000
    619       4.1035      1.00000
    620       4.6447      1.00000
    621       5.1653      0.00000
    622       5.1999      0.00000
    623       5.2257      0.00000
    624       5.3008      0.00000
    625       5.3393      0.00000
    626       5.4081      0.00000
 spin component 2
 k-point     1 :       0.2300    0.2700    0.2920
  band No.  band energies     occupation
    614       3.8109      1.00000
    615       3.9096      1.00000
    616       3.9494      1.00000
    617       4.0035      1.00000
    618       4.0563      1.00000
    619       4.1106      1.00000
    620       5.1691      0.00000
    621       5.1967      0.00000
    622       5.2310      0.00000
    623       5.3025      0.00000
    624       5.3146      0.00000
    625       5.3511      0.00000
```

The mean potential at the atoms differs from the perfect cell's so that +0.114 eV is added to each, and the perfect cell's highest filled level, 4.241 eV, is taken away. The shares are from VASP's projections on the atoms.

| Spin | Band | Level (eV) | Filling | Atoms spanned | Largest shares |
|---|---|---|---|---|---|
| up | 620 | 0.52 | 1.00 | 7.3 | Zr89 26%, Zr88 19%, Zr93 17% |
| up | 621 | 1.04 | 0.00 | 19.4 | Zr79 12%, Zr74 9%, Zr94 8% |
| down | 619 | −0.02 | 1.00 | 27 | Po120 7%, Po124 6%, Po105 5% |
| down | 620 | 1.04 | 0.00 | 18.4 | Zr74 12%, Zr79 12%, Zr89 9% |

E_defect − E_perfect = −2624.0369 − (−2676.5942) = 52.557 eV.

With the second sampling of k the same atoms gave this.

```
   1 F= -.26240379E+04 E0= -.26240379E+04  d E =-.499923E-42  mag=     1.0000
```

There the difference is −2624.0379 − (−2676.5942) = 52.556 eV. The error bar is √(0.001² + 0.016²), which is rounded to 0.02 eV.

Against the pure elements, with E_F = 0, E_f = 52.557 + (−59.029) − (−2.857) = −3.62 ± 0.02 eV. It becomes −3.62 + (0.09) − (−4.41) = 0.88 eV when F-rich and −3.62 + (−0.68) − (−4.80) = 0.50 eV when F-poor.

##### Charge −1

VASP printed this energy after each step of the relaxation, in eV, and then these last iterations.

```
   1 F= -.26148771E+04 E0= -.26148770E+04  d E =-.193504E-03  mag=     1.9993
   1 F= -.26157873E+04 E0= -.26157854E+04  d E =-.261579E+04  mag=     2.0000
   2 F= -.26164549E+04 E0= -.26164516E+04  d E =-.261645E+04  mag=     2.0000
   3 F= -.26170828E+04 E0= -.26170801E+04  d E =-.261708E+04  mag=     2.0000
   4 F= -.26176392E+04 E0= -.26176392E+04  d E =-.261764E+04  mag=     2.0000
   5 F= -.26180403E+04 E0= -.26180400E+04  d E =-.261804E+04  mag=     2.0000
   6 F= -.26181386E+04 E0= -.26181360E+04  d E =-.261814E+04  mag=     2.0000
   7 F= -.26182974E+04 E0= -.26182944E+04  d E =-.261830E+04  mag=     2.0000
   8 F= -.26180036E+04 E0= -.26180011E+04  d E =-.261800E+04  mag=     2.0000
   9 F= -.26185388E+04 E0= -.26185352E+04  d E =-.261854E+04  mag=     2.0000
  10 F= -.26184094E+04 E0= -.26184042E+04  d E =-.261841E+04  mag=     2.0000
  11 F= -.26186393E+04 E0= -.26186341E+04  d E =-.261864E+04  mag=     2.0000
  12 F= -.26187072E+04 E0= -.26187040E+04  d E =-.261871E+04  mag=     2.0000
  13 F= -.26186353E+04 E0= -.26186353E+04  d E =-.261864E+04  mag=     2.0000
  14 F= -.26187969E+04 E0= -.26187968E+04  d E =-.261880E+04  mag=     2.0000
  15 F= -.26186954E+04 E0= -.26186954E+04  d E =-.261870E+04  mag=     2.0000
  16 F= -.26188815E+04 E0= -.26188815E+04  d E =-.261888E+04  mag=     2.0000
  17 F= -.26188258E+04 E0= -.26188258E+04  d E =-.261883E+04  mag=     2.0000
  18 F= -.26189236E+04 E0= -.26189236E+04  d E =-.261892E+04  mag=     2.0000
  19 F= -.26189193E+04 E0= -.26189193E+04  d E =-.261892E+04  mag=     2.0000
  20 F= -.26189182E+04 E0= -.26189182E+04  d E =-.261892E+04  mag=     2.0000
  21 F= -.26189237E+04 E0= -.26189237E+04  d E =-.261892E+04  mag=     2.0000
  22 F= -.26189389E+04 E0= -.26189389E+04  d E =-.261894E+04  mag=     2.0000
  23 F= -.26189551E+04 E0= -.26189551E+04  d E =-.261896E+04  mag=     2.0000
  24 F= -.26189629E+04 E0= -.26189629E+04  d E =-.261896E+04  mag=     2.0000
  25 F= -.26189577E+04 E0= -.26189577E+04  d E =-.261896E+04  mag=     2.0000
  26 F= -.26189861E+04 E0= -.26189861E+04  d E =-.261899E+04  mag=     2.0000
  27 F= -.26189703E+04 E0= -.26189703E+04  d E =-.261897E+04  mag=     2.0000
  28 F= -.26189952E+04 E0= -.26189952E+04  d E =-.261900E+04  mag=     2.0000
  29 F= -.26189727E+04 E0= -.26189727E+04  d E =-.261897E+04  mag=     2.0000
  30 F= -.26190143E+04 E0= -.26190143E+04  d E =-.261901E+04  mag=     2.0000
  31 F= -.26189976E+04 E0= -.26189976E+04  d E =-.261900E+04  mag=     2.0000
  32 F= -.26190174E+04 E0= -.26190174E+04  d E =-.261902E+04  mag=     2.0000
  33 F= -.26189934E+04 E0= -.26189934E+04  d E =-.261899E+04  mag=     2.0000
  34 F= -.26190271E+04 E0= -.26190271E+04  d E =-.261903E+04  mag=     2.0000
  35 F= -.26190189E+04 E0= -.26190189E+04  d E =-.261902E+04  mag=     2.0000
  36 F= -.26190312E+04 E0= -.26190312E+04  d E =-.261903E+04  mag=     2.0000
  37 F= -.26190058E+04 E0= -.26190058E+04  d E =-.261901E+04  mag=     2.0000
  38 F= -.26190386E+04 E0= -.26190386E+04  d E =-.261904E+04  mag=     2.0000
  39 F= -.26190315E+04 E0= -.26190315E+04  d E =-.261903E+04  mag=     2.0000
  40 F= -.26190405E+04 E0= -.26190405E+04  d E =-.261904E+04  mag=     2.0000
  41 F= -.26189888E+04 E0= -.26189888E+04  d E =-.261899E+04  mag=     2.0000
  42 F= -.26190405E+04 E0= -.26190405E+04  d E =-.261904E+04  mag=     2.0000
   1 F= -.26190419E+04 E0= -.26190419E+04  d E =-.945660E-54  mag=     2.0000

       N       E                     dE             d eps       ncg     rms          rms(c)
DAV:   1    -0.261904190535E+04   -0.26190E+04   -0.21845E-04  1392   0.223E-02    0.130E-02
DAV:   2    -0.261904190989E+04   -0.45411E-05   -0.54763E-05  1328   0.164E-02    0.133E-02
DAV:   3    -0.261904191264E+04   -0.27516E-05   -0.32401E-05  1296   0.812E-03
   1 F= -.26190419E+04 E0= -.26190419E+04  d E =-.945660E-54  mag=     2.0000

  free  energy   TOTEN  =     -2619.04191264 eV
  energy  without entropy=    -2619.04191264  energy(sigma->0) =    -2619.04191264
```

It has 2 electrons more than the nominal charges would give. It started from the perfect crystal's positions, with the bonds round one or two ions bent to hold the extra charge, slightly shaken. In 44 steps F fell by 4.16 eV, E0 ended at −2619.0419 eV, and the largest force ended at 0.087 eV/Å. The cell's moment is 2.00 μB. The relaxation and the second sampling of k took 392 min of wall time on 16 CPU cores.

Its atoms are F 1 to 73, Zr 74 to 103 and Po 104 to 126. These are the relaxed atoms nearest to the defect, and any others that moved far or hold much spin, with the moments that VASP found in their spheres.

| Atom | From the defect (Å) | Offset x, y, z (Å) | Moved (Å) | Moment (μB) |
|---|---|---|---|---|
| F25 (the defect's) | 0.00 | 0.00 0.00 0.00 | 1.52 | 0.00 |
| Zr75 | 2.18 | −1.80 0.72 1.01 | 0.15 | 0.00 |
| Zr90 | 2.18 | 1.80 0.71 1.02 | 0.15 | 0.00 |
| F49 | 2.30 | 0.00 1.54 1.71 | 0.39 | 0.00 |
| F10 | 2.74 | −2.24 −1.31 0.86 | 0.08 | 0.00 |
| F47 | 2.75 | 2.25 −1.32 0.87 | 0.07 | 0.00 |
| F18 | 2.78 | 0.00 −2.34 1.51 | 0.05 | 0.00 |
| F42 | 2.87 | 1.56 2.40 −0.22 | 0.13 | 0.00 |
| F23 | 2.88 | −1.55 2.41 −0.24 | 0.12 | 0.00 |
| F5 | 3.30 | −1.53 −0.05 2.92 | 0.05 | 0.00 |
| F37 | 3.31 | 1.53 −0.05 2.94 | 0.07 | 0.00 |
| F57 | 3.53 | 0.01 2.71 −2.26 | 0.71 | 0.01 |
| F1 | 3.69 | −1.86 −3.05 −0.94 | 0.04 | 0.00 |
| F13 | 3.71 | 1.90 −3.04 −0.94 | 0.04 | 0.00 |
| Zr88 | 4.28 | 2.09 2.86 −2.40 | 0.21 | 0.16 |
| Zr83 | 4.31 | −2.06 2.88 −2.45 | 0.24 | 0.16 |
| F45 | 5.73 | −3.86 3.75 −1.95 | 0.37 | 0.01 |
| F69 | 5.74 | 3.93 3.70 −1.95 | 0.32 | 0.01 |
| Zr78 | 6.76 | −5.66 2.83 −2.40 | 0.17 | 0.17 |
| Zr93 | 6.81 | 5.71 2.78 −2.45 | 0.15 | 0.16 |
| Zr89 | 7.68 | 3.83 3.21 −5.84 | 0.18 | 0.25 |
| Zr79 | 7.74 | −3.88 3.24 −5.85 | 0.15 | 0.24 |

VASP's levels round the last filled one were these, in eV.

```
 spin component 1
 k-point     1 :       0.2300    0.2700    0.2920
  band No.  band energies     occupation
    616       3.9102      1.00000
    617       3.9698      1.00000
    618       4.0126      1.00000
    619       4.0905      1.00000
    620       4.6030      1.00000
    621       4.7316      1.00000
    622       5.1762      0.00000
    623       5.1981      0.00000
    624       5.3093      0.00000
    625       5.3315      0.00000
    626       5.3741      0.00000
    627       5.4085      0.00000
 spin component 2
 k-point     1 :       0.2300    0.2700    0.2920
  band No.  band energies     occupation
    614       3.8213      1.00000
    615       3.8831      1.00000
    616       3.9375      1.00000
    617       4.0053      1.00000
    618       4.0443      1.00000
    619       4.1050      1.00000
    620       5.1829      0.00000
    621       5.2243      0.00000
    622       5.2719      0.00000
    623       5.3356      0.00000
    624       5.3460      0.00000
    625       5.3554      0.00000
```

The mean potential at the atoms differs from the perfect cell's so that +0.094 eV is added to each, and the perfect cell's highest filled level, 4.241 eV, is taken away. The shares are from VASP's projections on the atoms.

| Spin | Band | Level (eV) | Filling | Atoms spanned | Largest shares |
|---|---|---|---|---|---|
| up | 620 | 0.46 | 1.00 | 13.3 | Zr79 14%, Zr89 14%, Zr83 11% |
| up | 621 | 0.58 | 1.00 | 11.9 | Zr89 14%, Zr79 13%, Zr93 12% |
| up | 622 | 1.03 | 0.00 | 12.7 | Zr74 18%, Zr89 15%, Zr79 10% |
| down | 619 | −0.04 | 1.00 | 27.3 | Po120 8%, Po124 7%, Zr74 5% |
| down | 620 | 1.04 | 0.00 | 18.4 | Zr74 12%, Zr89 11%, Zr79 9% |

VASP's potentials at the atoms were these, in eV.

```
       1 -80.9881       2 -80.6545       3 -81.1186       4 -81.5798       5 -81.6898
       6 -82.0126       7 -81.1252       8 -81.6996       9 -80.5768      10 -81.6293
      11 -81.8020      12 -81.3829      13 -80.8929      14 -81.7718      15 -80.9991
      16 -81.5073      17 -82.2358      18 -81.8072      19 -81.1204      20 -81.7723
      21 -80.7632      22 -81.6320      23 -82.1051      24 -81.7190      25 -81.3976
      26 -80.9120      27 -80.6753      28 -81.1159      29 -81.5685      30 -81.4164
      31 -82.0272      32 -81.1924      33 -81.7130      34 -80.5913      35 -81.6324
      36 -81.8956      37 -81.6717      38 -81.1720      39 -81.7835      40 -81.0677
      41 -81.5038      42 -82.1735      43 -81.7931      44 -81.3328      45 -81.7023
      46 -80.7555      47 -81.6525      48 -82.1844      49 -81.4511      50 -81.2200
      51 -80.6617      52 -81.1281      53 -81.6171      54 -81.4944      55 -82.1340
      56 -81.3261      57 -81.7663      58 -80.6145      59 -81.6897      60 -81.8876
      61 -81.5154      62 -80.7960      63 -81.6909      64 -81.1600      65 -81.5958
      66 -82.4497      67 -81.7959      68 -81.1888      69 -81.6706      70 -80.7617
      71 -81.7306      72 -82.3457      73 -81.7120      74 -85.3507      75 -87.7751
      76 -87.7761      77 -87.0680      78 -86.2081      79 -85.1801      80 -87.3415
      81 -87.7504      82 -87.0801      83 -86.2242      84 -85.3853      85 -87.3214
      86 -87.7557      87 -87.1071      88 -86.1848      89 -85.1771      90 -87.7919
      91 -87.8879      92 -87.0932      93 -86.2437      94 -85.3583      95 -87.2509
      96 -87.8752      97 -87.0768      98 -86.4256      99 -85.4393     100 -87.2882
     101 -87.7231     102 -87.1116     103 -86.4540     104-101.9310     105-101.7394
     106-101.8014     107-102.0310     108-101.8500     109-101.7719     110-101.7089
     111-101.9212     112-101.8067     113-101.7518     114-102.0474     115-101.7387
     116-101.7954     117-101.7966     118-101.7292     119-101.8636     120-101.8671
     121-101.7906     122-102.0804     123-101.7211     124-101.9348     125-101.7531
     126-101.7516
```

The point-charge model gives +0.094 eV for the images. Beyond 6.97 Å the 40 far atoms' potentials differ from the model's by +0.044 V, with a scatter of 0.063 V. So E_corr = 0.094 − (−1)(0.044) = +0.138 eV.

E_defect − E_perfect = −2619.0419 − (−2676.5942) = 57.552 eV.

With the second sampling of k the same atoms gave this.

```
   1 F= -.26190430E+04 E0= -.26190430E+04  d E =-.462316E-42  mag=     2.0000
```

There the difference is −2619.0430 − (−2676.5942) = 57.551 eV. The error bar is √(0.001² + 0.063² + 0.015²), which is rounded to 0.07 eV.

Against the pure elements, with E_F = 0, E_f = 57.552 + (0.138) + (−59.029) − (−2.857) + (−1)(4.442) = −2.92 ± 0.07 eV. It becomes −2.92 + (0.09) − (−4.41) = 1.57 eV when F-rich and −2.92 + (−0.68) − (−4.80) = 1.19 eV when F-poor.

##### Its transition levels

Its lowest states cross where E_F = (−3.62 − (−4.19))/1 = 0.57 eV, from +1 to 0 and E_F = (−2.92 − (−3.62))/1 = 0.69 eV, from 0 to −1.

### All the formation energies

| Defect | Charge | F-rich (eV) | F-poor (eV) | Error bar (eV) |
|---|---|---|---|---|
| Zr vacancy | 0 | 1.72 | 3.25 | 0.02 |
| Zr vacancy | −1 | 2.16 | 3.70 | 0.05 |
| Zr vacancy | −2 | 2.38 | 3.91 | 0.15 |
| Zr vacancy | −3 | 3.49 | 5.02 | 0.23 |
| Zr vacancy | −4 | 4.64 | 6.17 | 0.39 |
| Zr interstitial | +4 | 1.93 | 0.40 | 0.35 |
| Zr interstitial | +3 | 1.51 | −0.02 | 0.22 |
| Zr interstitial | +2 | 1.62 | 0.08 | 0.12 |
| Po vacancy | +2 | 0.59 | −0.18 | 0.09 |
| Po vacancy | +1 | 0.99 | 0.23 | 0.06 |
| Po vacancy | 0 | 1.56 | 0.79 | 0.02 |
| Po interstitial | 0 | 0.82 | 1.59 | 0.01 |
| Po interstitial | −1 | 1.49 | 2.26 | 0.03 |
| Po-on-F antisite | +1 | 0.74 | 1.13 | 0.05 |
| Po-on-F antisite | 0 | 0.80 | 1.18 | 0.02 |
| Po-on-F antisite | −1 | 1.24 | 1.62 | 0.03 |
| F vacancy | +1 | −0.33 | −0.71 | 0.07 |
| F vacancy | 0 | 0.29 | −0.09 | 0.01 |
| F interstitial | +1 | 0.46 | 0.85 | 0.06 |
| F interstitial | 0 | 1.34 | 1.72 | 0.01 |
| F interstitial | −1 | 0.99 | 1.38 | 0.05 |
| F-on-Po antisite | +1 | 0.31 | −0.07 | 0.04 |
| F-on-Po antisite | 0 | 0.88 | 0.50 | 0.02 |
| F-on-Po antisite | −1 | 1.57 | 1.19 | 0.07 |

These are for a Fermi level at the valence band's top, and each grows by its charge times the Fermi level.

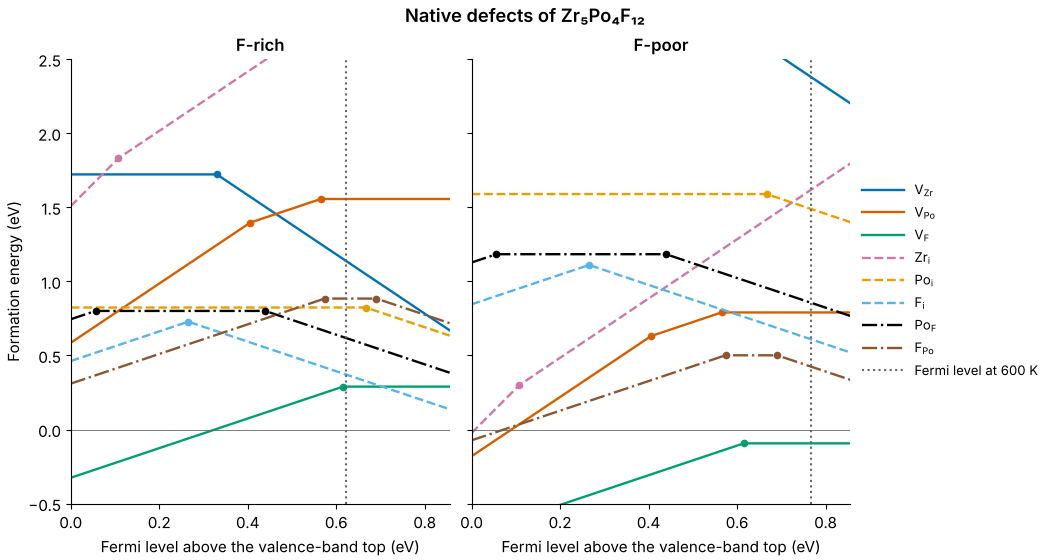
Each defect's formation energy against the Fermi level, in the lowest of the charge states that gave an energy, under F-rich and F-poor conditions. A line's slope is the charge, and a dot is a transition level. Vacancies (V) are solid, interstitials (i) dashed and antisites dash-dotted. The dotted line is the Fermi level at which the undoped crystal is neutral at 600 K. Lines above 2.5 eV or below −0.5 eV are cut off.

| Defect | Transition levels (eV above the valence band's top) |
|---|---|
| Zr vacancy | (0/−2) at 0.33 ± 0.07 |
| Zr interstitial | (+3/+2) at 0.11 ± 0.25 |
| Po vacancy | (+2/+1) at 0.41 ± 0.11; (+1/0) at 0.57 ± 0.06 |
| Po interstitial | (0/−1) at 0.67 ± 0.03 |
| Po-on-F antisite | (+1/0) at 0.06 ± 0.05; (0/−1) at 0.44 ± 0.04 |
| F vacancy | (+1/0) at 0.62 ± 0.07 |
| F interstitial | (+1/−1) at 0.27 ± 0.04 |
| F-on-Po antisite | (+1/0) at 0.57 ± 0.04; (0/−1) at 0.69 ± 0.07 (at 0 the electron is on a host Zr 7.7 Å away) |

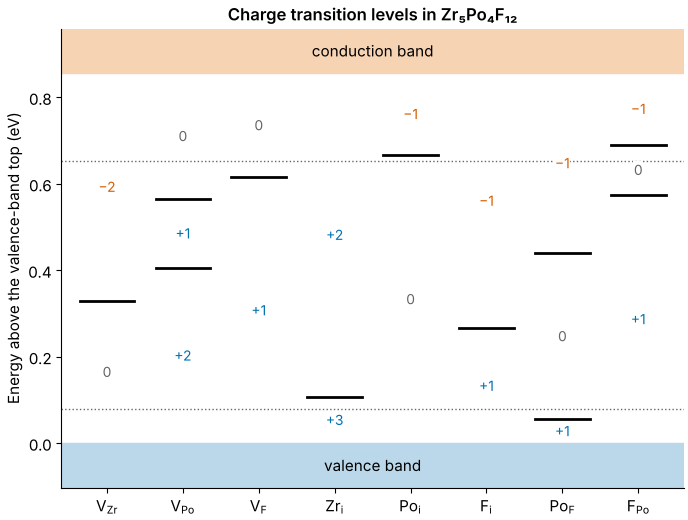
Each defect's transition levels in the gap, as black bars, with the charge that it takes for a Fermi level between them. Only some charges were tried, so a level can be missing, most of all for a dear defect. A defect without a bar keeps one of those charges across the gap, and a range too narrow for a label has none. The band edges are HSE06's, and the dotted lines are those of r²SCAN+rVV10.

### Disorder that keeps the composition

A set of defects that changes neither the composition nor the charge has an energy that depends on no chemical potential or band edge. Its members are far apart, and take the cheapest of their calculated charges that cancel, one for each kind. Where a charge gave no energy, that can force unlikely ones, and the sum is only an upper bound. In its error bar their changes with k add with their signs.

| Set | Defects | Their E_f against the pure elements (eV) | Sum (eV) | For each defect (eV) |
|---|---|---|---|---|
| F Frenkel pair | F vacancy at +1, F interstitial at −1 | (4.09) + (−3.42) | 0.67 ± 0.09 | 0.33 |
| Po–F exchange | Po-on-F antisite at −1, F-on-Po antisite at +1 | (5.74) + (−4.19) | 1.55 ± 0.05 | 0.77 |
| Schottky set | 12 × F vacancy at 0, 4 × Po vacancy at 0, 5 × Zr vacancy at 0 | 12 × (4.70) + 4 × (1.47) + 5 × (3.81), with 21 atoms returned to the crystal at −3.002 each | 18.31 ± 0.13 | 0.87 |
| Po Frenkel pair | Po vacancy at 0, Po interstitial at 0 | (1.47) + (0.91) | 2.38 ± 0.02 | 1.19 |
| Zr Frenkel pair | Zr vacancy at −2, Zr interstitial at +2 | (4.47) + (−0.47) | 4.00 ± 0.19 | 2.00 |

### A larger supercell

The error bars leave out the supercell's size, so the leading defects were relaxed again in 210 atoms, a cell with edges of 15.50, 17.25 and 17.43 Å. Only the directions in which it grew are tested. Each started from the smaller cell's displacements, with the k-point (0.230, −0.230, 0.250).

The perfect supercell's runs took 146 min of wall time on 16 CPU cores. VASP's last iterations for it, and its energy in eV, were these.

```
       N       E                     dE             d eps       ncg     rms          rms(c)
...
DAV:   2    -0.446095712588E+04    0.38320E+00   -0.17294E+00  2608   0.171E+00    0.276E+00
DAV:   3    -0.446085753169E+04    0.99594E-01   -0.49178E-01  2560   0.153E+00    0.178E+00
DAV:   4    -0.446086591233E+04   -0.83806E-02   -0.19948E-01  2976   0.106E+00    0.764E-01
DAV:   5    -0.446086788703E+04   -0.19747E-02   -0.47651E-02  2984   0.464E-01    0.602E-01
DAV:   6    -0.446086799834E+04   -0.11131E-03   -0.56552E-03  2320   0.192E-01    0.345E-01
DAV:   7    -0.446086771100E+04    0.28734E-03   -0.23297E-03  1408   0.173E-01
   1 F= -.44608677E+04 E0= -.44608677E+04  d E =-.107915E-15

  free  energy   TOTEN  =     -4460.86771100 eV
  energy  without entropy=    -4460.86771100  energy(sigma->0) =    -4460.86771100
```

It printed this electrostatic potential at each atom, as an electron's energy in eV. Its atoms are F 1 to 120, Zr 121 to 170 and Po 171 to 210.

```
       1 -80.8619       2 -80.5549       3 -81.0245       4 -81.4588       5 -81.3336
       6 -81.9188       7 -80.9914       8 -81.7818       9 -80.4784      10 -81.5538
      11 -81.7098      12 -81.3545      13 -80.7952      14 -81.7020      15 -81.0381
      16 -81.4163      17 -82.3105      18 -81.6881      19 -80.9974      20 -81.7876
      21 -80.6490      22 -81.5665      23 -82.2426      24 -81.7148      25 -80.8623
      26 -80.5549      27 -81.0243      28 -81.4590      29 -81.3356      30 -81.9188
      31 -80.9923      32 -81.7821      33 -80.4791      34 -81.5548      35 -81.7095
      36 -81.3549      37 -80.7958      38 -81.7020      39 -81.0366      40 -81.4172
      41 -82.3088      42 -81.6878      43 -80.9942      44 -81.7898      45 -80.6483
      46 -81.5686      47 -82.2406      48 -81.7174      49 -80.8624      50 -80.5532
      51 -81.0227      52 -81.4592      53 -81.3349      54 -81.9202      55 -80.9932
      56 -81.7818      57 -80.4806      58 -81.5558      59 -81.7078      60 -81.3539
      61 -80.7954      62 -81.7037      63 -81.0400      64 -81.4167      65 -82.3132
      66 -81.6902      67 -80.9959      68 -81.7864      69 -80.6475      70 -81.5686
      71 -82.2418      72 -81.7152      73 -80.8638      74 -80.5539      75 -81.0241
      76 -81.4591      77 -81.3342      78 -81.9207      79 -80.9915      80 -81.7858
      81 -80.4802      82 -81.5551      83 -81.7097      84 -81.3554      85 -80.7967
      86 -81.7045      87 -81.0396      88 -81.4171      89 -82.3113      90 -81.6901
      91 -80.9970      92 -81.7896      93 -80.6481      94 -81.5670      95 -82.2407
      96 -81.7146      97 -80.8621      98 -80.5518      99 -81.0232     100 -81.4578
     101 -81.3349     102 -81.9196     103 -80.9933     104 -81.7825     105 -80.4792
     106 -81.5543     107 -81.7078     108 -81.3524     109 -80.7945     110 -81.7023
     111 -81.0368     112 -81.4161     113 -82.3087     114 -81.6883     115 -80.9940
     116 -81.7867     117 -80.6476     118 -81.5691     119 -82.2401     120 -81.7178
     121 -85.2930     122 -87.1886     123 -87.6390     124 -86.9830     125 -86.3363
     126 -85.3402     127 -87.2091     128 -87.6239     129 -86.9930     130 -86.3771
     131 -85.2919     132 -87.1897     133 -87.6397     134 -86.9846     135 -86.3339
     136 -85.3381     137 -87.2094     138 -87.6231     139 -86.9936     140 -86.3725
     141 -85.2961     142 -87.1880     143 -87.6391     144 -86.9851     145 -86.3381
     146 -85.3351     147 -87.2094     148 -87.6243     149 -86.9940     150 -86.3719
     151 -85.2961     152 -87.1887     153 -87.6377     154 -86.9839     155 -86.3367
     156 -85.3344     157 -87.2106     158 -87.6231     159 -86.9939     160 -86.3740
     161 -85.2997     162 -87.1890     163 -87.6398     164 -86.9842     165 -86.3332
     166 -85.3403     167 -87.2095     168 -87.6242     169 -86.9929     170 -86.3704
     171-101.7728     172-101.7488     173-101.6690     174-101.9359     175-101.7078
     176-101.8126     177-101.6516     178-101.6180     179-101.7730     180-101.7493
     181-101.6712     182-101.9362     183-101.7077     184-101.8122     185-101.6519
     186-101.6178     187-101.7731     188-101.7492     189-101.6705     190-101.9361
     191-101.7072     192-101.8114     193-101.6531     194-101.6163     195-101.7731
     196-101.7490     197-101.6695     198-101.9364     199-101.7079     200-101.8116
     201-101.6514     202-101.6169     203-101.7729     204-101.7499     205-101.6702
     206-101.9360     207-101.7069     208-101.8116     209-101.6520     210-101.6168
```

#### The F vacancy at +1

VASP's energies, step by step, were these.

```
   1 F= -.44582524E+04 E0= -.44582524E+04  d E =-.255597E-22
   1 F= -.44581888E+04 E0= -.44581888E+04  d E =-.445819E+04
   2 F= -.44583780E+04 E0= -.44583780E+04  d E =-.445838E+04
   3 F= -.44583451E+04 E0= -.44583451E+04  d E =-.445835E+04
   4 F= -.44584261E+04 E0= -.44584261E+04  d E =-.445843E+04
   5 F= -.44583950E+04 E0= -.44583950E+04  d E =-.445839E+04
   6 F= -.44584408E+04 E0= -.44584408E+04  d E =-.445844E+04
   7 F= -.44584277E+04 E0= -.44584277E+04  d E =-.445843E+04
   8 F= -.44584426E+04 E0= -.44584426E+04  d E =-.445844E+04
   9 F= -.44584261E+04 E0= -.44584261E+04  d E =-.445843E+04
  10 F= -.44584451E+04 E0= -.44584451E+04  d E =-.445845E+04
  11 F= -.44584272E+04 E0= -.44584272E+04  d E =-.445843E+04
  12 F= -.44584473E+04 E0= -.44584473E+04  d E =-.445845E+04
  13 F= -.44584302E+04 E0= -.44584302E+04  d E =-.445843E+04
  14 F= -.44584485E+04 E0= -.44584485E+04  d E =-.445845E+04
  15 F= -.44584294E+04 E0= -.44584294E+04  d E =-.445843E+04
   1 F= -.44584294E+04 E0= -.44584294E+04  d E =-.130082E-16
   1 F= -.44584482E+04 E0= -.44584482E+04  d E =-.106265E-17

  free  energy   TOTEN  =     -4458.44824315 eV
  energy  without entropy=    -4458.44824315  energy(sigma->0) =    -4458.44824315
```

Its potentials at the atoms were these. Its atoms are F 1 to 119, Zr 120 to 169 and Po 170 to 209.

```
       1 -80.8573       2 -80.5976       3 -81.0045       4 -81.4431       5 -81.3195
       6 -81.9538       7 -81.0108       8 -81.7859       9 -80.5226      10 -81.5137
      11 -81.7031      12 -81.3544      13 -80.7914      14 -81.6892      15 -81.0087
      16 -81.4080      17 -82.2975      18 -81.6714      19 -80.9626      20 -81.7705
      21 -80.8044      22 -81.5429      23 -82.2202      24 -81.7018      25 -80.8690
      26 -81.3743      27 -81.3325      28 -81.4826      29 -81.5949      30 -81.8779
      31 -80.9585      32 -81.7536      33 -81.6035      34 -81.6807      35 -81.6165
      36 -80.7731      37 -81.7314      38 -81.3513      39 -81.4437      40 -82.3512
      41 -81.6709      42 -80.9488      43 -81.7525      44 -81.2306      45 -81.6155
      46 -82.3012      47 -81.7830      48 -80.8484      49 -80.7381      50 -81.1113
      51 -81.4706      52 -81.3408      53 -81.8883      54 -80.9635      55 -81.7603
      56 -80.6403      57 -81.5484      58 -81.6855      59 -81.3490      60 -80.8177
      61 -81.6648      62 -81.0485      63 -81.4048      64 -82.2781      65 -81.6803
      66 -80.9696      67 -81.7644      68 -81.2318      69 -81.5341      70 -82.2148
      71 -81.6697      72 -80.8136      73 -80.7328      74 -81.0233      75 -81.4214
      76 -81.3389      77 -81.8801      78 -80.9400      79 -81.7367      80 -80.6443
      81 -81.5235      82 -81.6895      83 -81.3583      84 -80.7810      85 -81.6843
      86 -81.1221      87 -81.4271      88 -82.2902      89 -81.6544      90 -80.9952
      91 -81.7440      92 -80.8062      93 -81.5594      94 -82.2589      95 -81.8023
      96 -80.8740      97 -80.5957      98 -80.9966      99 -81.4470     100 -81.3440
     101 -81.9438     102 -81.0721     103 -81.7653     104 -80.5189     105 -81.5292
     106 -81.7261     107 -81.3321     108 -80.8260     109 -81.7010     110 -81.0163
     111 -81.3993     112 -82.2898     113 -81.7509     114 -81.0844     115 -81.7688
     116 -80.7319     117 -81.5248     118 -82.2502     119 -81.6892     120 -85.2963
     121 -87.1616     122 -87.6337     123 -86.9807     124 -86.3163     125 -85.3040
     126 -87.2057     127 -87.6123     128 -86.9882     129 -86.3387     130 -85.3170
     131 -87.2352     132 -87.6472     133 -87.0390     134 -86.3329     135 -85.3520
     136 -87.2391     137 -87.5845     138 -87.0507     139 -86.3849     140 -85.3799
     141 -87.2059     142 -87.6147     143 -87.0653     144 -86.2957     145 -85.3440
     146 -87.1754     147 -87.6422     148 -87.0147     149 -86.3400     150 -85.2902
     151 -87.1816     152 -87.5988     153 -87.0055     154 -86.3471     155 -85.4079
     156 -87.2417     157 -87.6021     158 -87.0700     159 -86.3698     160 -85.2714
     161 -87.1947     162 -87.6591     163 -86.9778     164 -86.3441     165 -85.3278
     166 -87.1917     167 -87.6508     168 -86.9841     169 -86.3749     170-101.7424
     171-101.7167     172-101.6852     173-101.9220     174-101.6643     175-101.7653
     176-101.6453     177-101.5985     178-101.8670     179-101.7862     180-101.6248
     181-101.9691     182-101.6958     183-101.8195     184-101.6149     185-101.7944
     186-101.7324     187-101.7727     188-101.6381     189-101.9698     190-101.6804
     191-101.8079     192-101.6175     193-101.6153     194-101.7599     195-101.7523
     196-101.6567     197-101.9621     198-101.6865     199-101.8221     200-101.6661
     201-101.7894     202-101.7554     203-101.7179     204-101.6809     205-101.9188
     206-101.7000     207-101.7874     208-101.6880     209-101.6079
```

The difference from the perfect cell is −4458.4482 − (−4460.8677) = 2.419 eV, and E_corr = 0.080 − (+1)(0.014) = +0.066 eV. So the formation energy changes by (2.485) − (2.502) = −0.02 eV. The relaxation took 282 min of wall time on 16 CPU cores.

#### The F vacancy at 0

VASP's energies, step by step, were these.

```
   1 F= -.44529475E+04 E0= -.44529475E+04  d E =-.129543E-06  mag=     1.0000
   1 F= -.44529365E+04 E0= -.44529365E+04  d E =-.186411E-07  mag=     1.0000
   1 F= -.44531296E+04 E0= -.44531296E+04  d E =-.195811E-07  mag=     1.0000
   1 F= -.44531296E+04 E0= -.44531296E+04  d E =-.145438E-07  mag=     1.0000
   1 F= -.44526088E+04 E0= -.44526088E+04  d E =-.445261E+04  mag=     1.0000
   2 F= -.44532746E+04 E0= -.44532746E+04  d E =-.445327E+04  mag=     1.0000
   3 F= -.44531608E+04 E0= -.44531608E+04  d E =-.445316E+04  mag=     1.0000
   4 F= -.44533125E+04 E0= -.44533125E+04  d E =-.445331E+04  mag=     1.0000
   5 F= -.44532245E+04 E0= -.44532245E+04  d E =-.445322E+04  mag=     1.0000
   6 F= -.44533221E+04 E0= -.44533221E+04  d E =-.445332E+04  mag=     1.0000
   7 F= -.44532783E+04 E0= -.44532783E+04  d E =-.445328E+04  mag=     1.0000
   8 F= -.44533339E+04 E0= -.44533339E+04  d E =-.445333E+04  mag=     1.0000
   9 F= -.44532951E+04 E0= -.44532951E+04  d E =-.445330E+04  mag=     1.0000
  10 F= -.44533328E+04 E0= -.44533328E+04  d E =-.445333E+04  mag=     1.0000
  11 F= -.44533145E+04 E0= -.44533145E+04  d E =-.445331E+04  mag=     1.0000
  12 F= -.44533177E+04 E0= -.44533177E+04  d E =-.445332E+04  mag=     1.0000
   1 F= -.44533188E+04 E0= -.44533188E+04  d E =-.585512E-07  mag=     1.0000
   1 F= -.44533350E+04 E0= -.44533350E+04  d E =-.504807E-07  mag=     1.0000

  free  energy   TOTEN  =     -4453.33496244 eV
  energy  without entropy=    -4453.33496239  energy(sigma->0) =    -4453.33496241
```

The difference from the perfect cell is −4453.3350 − (−4460.8677) = 7.533 eV. So the formation energy changes by (7.533) − (7.560) = −0.03 eV. Here a carrier has gone to a band, so the two aren't the same state. The last 15 of those steps, a run of their own, took 349 min of wall time on 60 CPU cores.

The tables and diagrams keep the smaller cell's energies, so that all the defects are treated alike.

### Equilibrium

A charge state's concentration is its sites per cm³ times exp(−E_f/kT), held below the number of sites, which a defect's charges share, and the Fermi level is where all charges cancel. Different defects don't compete for a site. Only the chosen site and its equivalents are counted. The entropy of vibrations and of spins is left out, as are clusters of defects. Free carriers follow Boltzmann's statistics in one parabolic valley, whose mass comes from the curvatures along x, y and z at the band's very edge. Those are taken from the calculation that relaxed the crystal. In a band this undercounts the states, and so the carriers, if there are several valleys, other bands near the edge, or a heavy direction between the axes. For holes the inverse masses along x, y and z are 7.108, 0.021 and 0.199, so the mass is (1² × 0.14 × 47.62 × 5.03)^(1/3) = 3.23, where the first factor is the edge's degeneracy. For electrons the inverse masses along x, y and z are 4.409, 0.231 and 0.063, so the mass is (1² × 0.23 × 4.33 × 15.87)^(1/3) = 2.50, where the first factor is the edge's degeneracy. A band then offers 2(2πmkT/h²)^(3/2) states, which at 600 K is 4.1×10²⁰ cm⁻³ for holes and 2.8×10²⁰ cm⁻³ for electrons. The temperatures are chosen to show the trend, and aren't a recipe for growth. The crystal may not survive the higher ones.

#### F-rich

|  | 450 K | 600 K | 750 K | 900 K | E_f at 600 K (eV) |
|---|---|---|---|---|---|
| Fermi level (eV) | 0.62 | 0.62 | 0.62 | 0.61 |  |
| F vacancy at 0 (cm⁻³) | 6.9×10¹⁷ | 4.4×10¹⁸ | 1.3×10¹⁹ | 2.7×10¹⁹ | 0.29 |
| F vacancy at +1 (cm⁻³) | 5.5×10¹⁷ | 3.9×10¹⁸ | 1.3×10¹⁹ | 3.0×10¹⁹ | 0.30 |
| F interstitial at −1 (cm⁻³) | 8.9×10¹⁶ | 9.1×10¹⁷ | 3.5×10¹⁸ | 8.4×10¹⁸ | 0.37 |
| Po-on-F antisite at −1 (cm⁻³) | 1.5×10¹⁴ | 7.7×10¹⁵ | 7.8×10¹⁶ | 3.5×10¹⁷ | 0.62 |
| Po-on-F antisite at 0 (cm⁻³) | 1.3×10¹² | 2.3×10¹⁴ | 5.0×10¹⁵ | 4.0×10¹⁶ | 0.80 |
| Po interstitial at 0 (cm⁻³) | 7.2×10¹¹ | 1.5×10¹⁴ | 3.5×10¹⁵ | 2.9×10¹⁶ | 0.82 |
| Po interstitial at −1 (cm⁻³) | 2.4×10¹¹ | 6.1×10¹³ | 1.6×10¹⁵ | 1.4×10¹⁶ | 0.87 |
| F-on-Po antisite at 0 (cm⁻³) | 1.5×10¹¹ | 4.5×10¹³ | 1.4×10¹⁵ | 1.4×10¹⁶ | 0.88 |
| F-on-Po antisite at +1 (cm⁻³) | 4.2×10¹⁰ | 1.8×10¹³ | 7.2×10¹⁴ | 8.6×10¹⁵ | 0.93 |
| F-on-Po antisite at −1 (cm⁻³) | 2.7×10¹⁰ | 1.2×10¹³ | 4.4×10¹⁴ | 4.7×10¹⁵ | 0.95 |
| F interstitial at +1 (cm⁻³) | 8.2×10⁸ | 9.5×10¹¹ | 6.8×10¹³ | 1.2×10¹⁵ | 1.08 |
| Zr vacancy at −2 (cm⁻³) | 2.4×10⁸ | 3.3×10¹¹ | 2.3×10¹³ | 3.6×10¹⁴ | 1.14 |
| F interstitial at 0 (cm⁻³) | 1.2×10⁶ | 6.7×10⁹ | 1.2×10¹² | 3.8×10¹³ | 1.34 |
| Po-on-F antisite at +1 (cm⁻³) | 5.7×10⁵ | 4.0×10⁹ | 8.6×10¹¹ | 3.2×10¹³ | 1.37 |
| Free holes (cm⁻³) | 2.7×10¹³ | 2.5×10¹⁵ | 4.2×10¹⁶ | 2.9×10¹⁷ |  |
| Free electrons (cm⁻³) | 4.6×10¹⁷ | 3.0×10¹⁸ | 9.6×10¹⁸ | 2.1×10¹⁹ |  |
| Fermi level after cooling to 300 K (eV) | 0.67 | 0.67 | 0.66 | 0.66 |  |
| Free holes after cooling (cm⁻³) | 9.4×10⁸ | 9.0×10⁸ | 1.1×10⁹ | 1.2×10⁹ |  |
| Free electrons after cooling (cm⁻³) | 6.3×10¹⁶ | 6.6×10¹⁶ | 5.5×10¹⁶ | 4.8×10¹⁶ |  |

For example, the F vacancy at 0 has 1.2×10²¹ sites per cm³, and at 600 K it costs 0.289 eV, where kT is 0.0517 eV. That gives 4.4×10¹⁸ cm⁻³.

The neutrality was solved again 300 times, with each formation energy drawn independently from its error bar. The middle 68% of those put the Fermi level at 600 K at 0.59 to 0.66 eV and the F vacancy at 0 at 3.7×10¹⁸ to 5.3×10¹⁸ cm⁻³, and after cooling gave 9.7×10⁷ to 7.2×10⁹ free holes and 8.2×10¹⁵ to 6.1×10¹⁷ free electrons per cm³.

#### F-poor

|  | 450 K | 600 K | 750 K | 900 K | E_f at 600 K (eV) |
|---|---|---|---|---|---|
| Fermi level (eV) | 0.77 | 0.77 | 0.76 | 0.75 |  |
| F vacancy at 0 (cm⁻³) | 1.1×10²¹ | 9.9×10²⁰ | 9.0×10²⁰ | 8.2×10²⁰ | −0.09 |
| F vacancy at +1 (cm⁻³) | 2.0×10¹⁹ | 5.1×10¹⁹ | 9.3×10¹⁹ | 1.4×10²⁰ | 0.06 |
| F-on-Po antisite at −1 (cm⁻³) | 2.3×10¹⁶ | 3.3×10¹⁷ | 1.6×10¹⁸ | 4.2×10¹⁸ | 0.42 |
| F-on-Po antisite at 0 (cm⁻³) | 2.9×10¹⁵ | 7.5×10¹⁶ | 5.2×10¹⁷ | 1.9×10¹⁸ | 0.50 |
| F interstitial at −1 (cm⁻³) | 2.0×10¹⁴ | 9.4×10¹⁵ | 9.0×10¹⁶ | 3.9×10¹⁷ | 0.61 |
| F-on-Po antisite at +1 (cm⁻³) | 1.9×10¹³ | 1.7×10¹⁵ | 2.8×10¹⁶ | 1.9×10¹⁷ | 0.70 |
| Po vacancy at 0 (cm⁻³) | 1.7×10¹² | 2.8×10¹⁴ | 5.9×10¹⁵ | 4.5×10¹⁶ | 0.79 |
| Po-on-F antisite at −1 (cm⁻³) | 3.4×10¹¹ | 8.0×10¹³ | 2.0×10¹⁵ | 1.6×10¹⁶ | 0.85 |
| Po vacancy at +1 (cm⁻³) | 8.5×10⁹ | 5.5×10¹² | 2.8×10¹⁴ | 4.0×10¹⁵ | 0.99 |
| Po-on-F antisite at 0 (cm⁻³) | 6.7×10⁷ | 1.4×10¹¹ | 1.3×10¹³ | 2.8×10¹⁴ | 1.18 |
| Po vacancy at +2 (cm⁻³) | 7.0×10⁵ | 4.9×10⁹ | 1.1×10¹² | 4.6×10¹³ | 1.36 |
| Po interstitial at −1 (cm⁻³) | 2.8×10⁴ | 3.8×10⁸ | 1.1×10¹¹ | 4.6×10¹² | 1.49 |
| Po interstitial at 0 (cm⁻³) | 1.9×10³ | 5.4×10⁷ | 2.5×10¹⁰ | 1.5×10¹² | 1.59 |
| F interstitial at +1 (cm⁻³) | 9.7×10² | 3.4×10⁷ | 1.9×10¹⁰ | 1.4×10¹² | 1.61 |
| Free holes (cm⁻³) | 6.3×10¹¹ | 1.5×10¹⁴ | 4.4×10¹⁵ | 4.6×10¹⁶ |  |
| Free electrons (cm⁻³) | 2.0×10¹⁹ | 5.1×10¹⁹ | 9.1×10¹⁹ | 1.4×10²⁰ |  |
| Fermi level after cooling to 300 K (eV) | 0.77 | 0.76 | 0.76 | 0.74 |  |
| Free holes after cooling (cm⁻³) | 1.9×10⁷ | 2.1×10⁷ | 2.8×10⁷ | 5.0×10⁷ |  |
| Free electrons after cooling (cm⁻³) | 3.1×10¹⁸ | 2.8×10¹⁸ | 2.1×10¹⁸ | 1.2×10¹⁸ |  |

The neutrality was solved again 300 times, with each formation energy drawn independently from its error bar. The middle 68% of those put the Fermi level at 600 K at 0.74 to 0.81 eV and the F vacancy at 0 at 9.3×10²⁰ to 1.0×10²¹ cm⁻³, and after cooling gave 4.3×10⁶ to 8.4×10⁷ free holes and 7.1×10¹⁷ to 1.4×10¹⁹ free electrons per cm³.

When F-poor, the F vacancy at 0 fills 82% of the sites equivalent to its own at 600 K, which is beyond the dilute limit, so the figures only show that such disorder is easy. When F-poor, the Fermi level comes within 2kT of a band or enters it, where Boltzmann's statistics overcount the carriers.

In cooling, each kind of defect keeps the number that it had when hot, and only its charge changes.

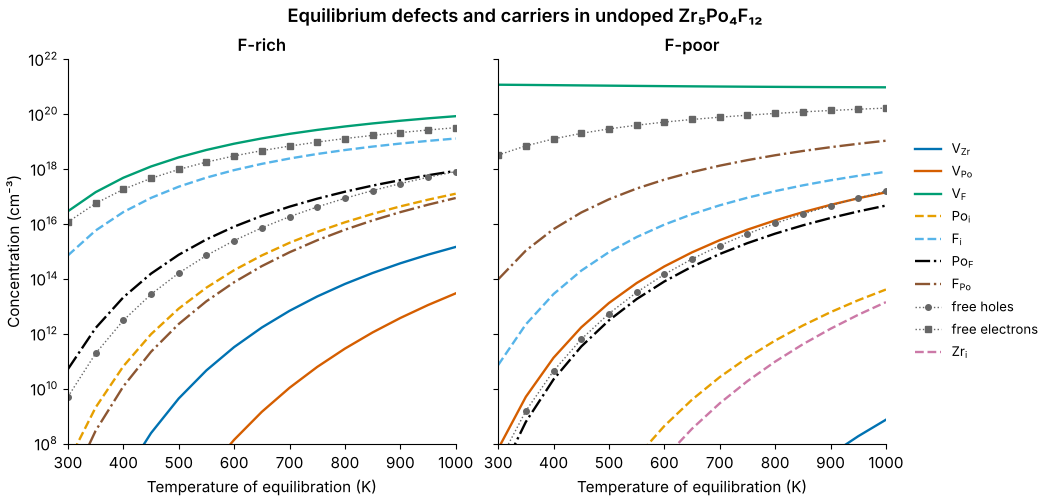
The concentrations of defects, summed over their charge states, and of carriers, if the crystal reaches equilibrium at each temperature. The formation energies and chemical potentials are those at 0 K. Two defects that compensate each other have nearly the same curve, so one can hide the other. What stays below the axis is left out.

#### With the masses of the whole bands

The calculation of the carriers' transport fitted the whole of its own r²SCAN bands, and gave density-of-states masses at 300 K of 2.87 for holes and 2.39 for electrons. Such masses change with the temperature, but held at those values they make 2(2πmkT/h²)^(3/2) at 600 K 3.5×10²⁰ and 2.6×10²⁰ cm⁻³. Solving the neutrality again with them shows how much the masses matter.

| Condition | Fermi level at 600 K (eV) | Free holes (cm⁻³) | Free electrons (cm⁻³) | Holes after cooling (cm⁻³) | Electrons after cooling (cm⁻³) |
|---|---|---|---|---|---|
| F-rich | 0.62 | 2.0×10¹⁵ | 2.9×10¹⁸ | 7.8×10⁸ | 6.0×10¹⁶ |
| F-poor | 0.77 | 1.2×10¹⁴ | 4.9×10¹⁹ | 1.7×10⁷ | 2.7×10¹⁸ |

Everything else here keeps the masses at the edges.

### Limits on doping

Doping moves the Fermi level towards a band, which makes the defects of opposite sign cheaper, and it stops where one of them costs nothing. Each limit is taken at the point of the chemical potentials' region that favours it most, which a linear programme finds, and which can lie between corners. For p-type doping that is Δμ = −2.09 eV for Zr, 0.09 eV for Po and −4.41 eV for F. For n-type doping that is Δμ = −0.92 eV for Zr, −0.50 eV for Po and −4.70 eV for F. Even under the best conditions for p-type doping, the F vacancy at +1 costs nothing once the Fermi level falls to 0.33 eV, which is 0.33 eV short of the valence band. No native acceptor forbids n-type doping under the best conditions: the first, the F interstitial at −1 (tied with the F-on-Po antisite at −1), would cost nothing only with the Fermi level 0.43 eV inside the band. This says nothing of whether a suitable dopant exists.

### Limits

The supercell has 126 atoms. In 210 atoms the energy changed by −0.02 eV for the F vacancy at +1 and −0.03 eV for the F vacancy at 0. Each kind was calculated on one site, from one start for each charge, except for the few that were started again, where the lowest corrected formation energy counts. Clusters and impurities are left out, so the commonest defect is only that among defects of single atoms. In 14 of the states that count the energy had nearly stopped falling, but a force of over 0.1 eV/Å was left. The error bars cover the k-points, the charge correction and the unfinished relaxation, and leave out the cell's size, the functional and any lower minimum that no start found. The two functionals put the valence and conduction edges 0.08 and 0.20 eV apart. A level's distance from an edge depends on the functional by at least that much, and by more for any that gives a wider gap than HSE06. A level outside the semilocal gap is in the gap only by that shift, and may really be shallow. Charges beyond those listed weren't tried. Semilocal DFT tends to bind holes too weakly. Self-trapping wasn't tried.

## Dopants and hydrogen in polymorph S2 of Zr₅Po₄F₁₂

### The set-up

A dopant is useful if it takes a site as an ion of another charge, and leaves its spare electron or hole in a band. For each of the crystal's ions, the ion of one charge more or less that is nearest to it in tabulated radius, from a list of common dopants, was tried where one was near enough. Hydrogen, which gets into most crystals, was put between the sites.

The supercell of 126 atoms, the settings of VASP's r²SCAN+rVV10, the formation energy and the crystal's chemical potentials are those of the native point defects. There the perfect cell's energy was −2676.5942 eV, and HSE06's band edges gave E_v = 4.442 eV and a gap of 0.86 eV.

### The dopants' chemical potentials

Each dopant is as rich as it can be without forming its pure element, or one of a few of its binaries with the crystal's elements. Unlike the crystal's own competing phases, these keep their calculated energies. Its other compounds weren't calculated, and any that form first would raise its formation energy, so these values favour dissolving it. The transition levels don't depend on that. A substitute was tried ionised and neutral, and with one more carrier if the neutral one kept its first, since two carriers together can be cheaper than one.

VASP's last line for each pure dopant is this, with the cell that it's for.

```
Sc2     1 F= -.22176617E+02 E0= -.22167496E+02  d E =-.182422E-01
O2      1 F= -.11352063E+02 E0= -.11352063E+02  d E =-.307837E-23  mag=     2.0000
Nb1     1 F= -.24539908E+02 E0= -.24535747E+02  d E =-.832239E-02
H2      1 F= -.68199768E+01 E0= -.68199768E+01  d E =-.303716E-40
```

So for each atom they have −11.0837 eV for Sc, −5.6760 eV for O, −24.5357 eV for Nb and −3.4100 eV for H.

For the binaries it printed these.

```
Sc4Po6      1 F= -.40960942E+03 E0= -.40960920E+03  d E =-.433456E-03
Po2Sc2      1 F= -.14414596E+03 E0= -.14413762E+03  d E =-.166778E-01
Sc1F3       1 F= -.36549225E+02 E0= -.36549225E+02  d E =-.135073E-59
O8Zr4       1 F= -.18201697E+03 E0= -.18201697E+03  d E =-.101539E-54
Zr6O2       1 F= -.15929884E+03 E0= -.15929232E+03  d E =-.130520E-01
Nb4F20      1 F= -.23115054E+03 E0= -.23115054E+03  d E =-.956431E-17
H16Zr4      1 F= -.15268816E+03 E0= -.15268495E+03  d E =-.641175E-02
Zr1H2       1 F= -.31308934E+02 E0= -.31304910E+02  d E =-.804954E-02
Zr2H2       1 F= -.53932444E+02 E0= -.53928471E+02  d E =-.794742E-02
F2H2        1 F= -.19069991E+02 E0= -.19069991E+02  d E =-.144227E-22
```

A binary D_m X_n with a formation energy ΔH from the pure elements allows at most Δμ(D) = (ΔH − n Δμ(X))/m.

| Binary | ΔH (eV for its formula) | Most Δμ of the dopant, F-rich (eV) | Most Δμ of the dopant, F-poor (eV) |
|---|---|---|---|
| Sc₂Po₃ | −5.55 | −2.90 | −1.75 |
| ScPo | −1.96 | −2.04 | −1.28 |
| ScF₃ | −16.90 | −3.65 | −2.51 |
| ZrO₂ | −11.63 | −4.77 | −5.54 |
| Zr₃O | −6.39 | −0.13 | −4.73 |
| NbF₅ | −18.97 | 3.10 | 5.02 |
| ZrH₄ | −2.00 | 0.02 | −0.36 |
| ZrH₂ | −1.96 | 0.06 | −0.70 |
| ZrH | −1.03 | 1.06 | −0.47 |
| HF | −3.27 | 1.15 | 1.53 |

The lowest limit counts, and the pure element's is 0.

| Dopant | Δμ, F-rich (eV) | Δμ, F-poor (eV) |
|---|---|---|
| Sc | −3.65, by ScF₃ | −2.51, by ScF₃ |
| O | −4.77, by ZrO₂ | −5.54, by ZrO₂ |
| Nb | 0.00, by Nb | 0.00, by Nb |
| H | 0.00, by H | −0.70, by ZrH₂ |

### Choosing each dopant's site

Each was first relaxed on every distinct site, neutral, in the potential PET-MAD, which returned these energies in eV. A star marks a relaxation that hadn't ended. An element's distinct sites are numbered, and so are the voids between the atoms, the widest first.

| Dopant | Sites |
|---|---|
| Sc-on-Zr substitute | Zr1 −848.053; Zr2 −849.238; Zr3 −849.236; Zr4 −848.840; Zr5 −849.230; Zr6 −848.097; Zr7 −849.274; Zr8 −849.209; Zr9 −848.841; Zr10 −849.211 |
| O-on-F substitute | F1 −853.755; F2 −853.362; F3 −853.566; F4 −853.989; F5 −853.887; F6 −854.174; F7 −853.710; F8 −854.316; F9 −853.190; F10 −854.053; F11 −853.990; F12 −853.908; F13 −853.691; F14 −854.201; F15 −853.608; F16 −853.960; F17 −854.636; F18 −854.119; F19 −853.687; F20 −854.383; F21 −853.377; F22 −854.076; F23 −854.618; F24 −854.179 |
| Nb-on-Zr substitute | Zr1 −851.239; Zr2 −849.678; Zr3 −849.076; Zr4 −849.739; Zr5 −850.656; Zr6 −851.195; Zr7 −849.658; Zr8 −849.069; Zr9 −849.741; Zr10 −850.659 |
| H interstitial | void 1 −854.007; void 2 −853.977; void 3 −853.962; void 4 −853.965; void 5 −853.703; void 6 −853.698; void 7 −851.881*; void 8 −853.653 |

Together these 52 relaxations took 3 min of wall time on 60 CPU cores.

### The dopants, one by one

Each cell's orbitals, correction and error bar are found as for the native defects.

#### The Sc-on-Zr substitute, on site Zr7

##### Charge 0

VASP printed this energy after each step of the relaxation, in eV, and then these last iterations.

```
   1 F= -.26651041E+04 E0= -.26651041E+04  d E =-.131475E-07  mag=     1.0000
   1 F= -.26653582E+04 E0= -.26653582E+04  d E =-.266536E+04  mag=     1.0000
   2 F= -.26655177E+04 E0= -.26655177E+04  d E =-.266552E+04  mag=     1.0000
   3 F= -.26654395E+04 E0= -.26654395E+04  d E =-.266544E+04  mag=     1.0000
   4 F= -.26657631E+04 E0= -.26657631E+04  d E =-.266576E+04  mag=     1.0000
   5 F= -.26656877E+04 E0= -.26656877E+04  d E =-.266569E+04  mag=     1.0000
   6 F= -.26658896E+04 E0= -.26658896E+04  d E =-.266589E+04  mag=     1.0000
   7 F= -.26657850E+04 E0= -.26657850E+04  d E =-.266578E+04  mag=     1.0000
   8 F= -.26659277E+04 E0= -.26659277E+04  d E =-.266593E+04  mag=     1.0000
   9 F= -.26658496E+04 E0= -.26658496E+04  d E =-.266585E+04  mag=     1.0000
  10 F= -.26659387E+04 E0= -.26659387E+04  d E =-.266594E+04  mag=     1.0000
  11 F= -.26659230E+04 E0= -.26659230E+04  d E =-.266592E+04  mag=     1.0000
  12 F= -.26659338E+04 E0= -.26659338E+04  d E =-.266593E+04  mag=     1.0000
  13 F= -.26659361E+04 E0= -.26659361E+04  d E =-.266594E+04  mag=     1.0000
  14 F= -.26659365E+04 E0= -.26659365E+04  d E =-.266594E+04  mag=     1.0000
  15 F= -.26658776E+04 E0= -.26658776E+04  d E =-.266588E+04  mag=     1.0000
  16 F= -.26659474E+04 E0= -.26659474E+04  d E =-.266595E+04  mag=     1.0000
  17 F= -.26658984E+04 E0= -.26658984E+04  d E =-.266590E+04  mag=     1.0000
  18 F= -.26659464E+04 E0= -.26659464E+04  d E =-.266595E+04  mag=     1.0000
  19 F= -.26659324E+04 E0= -.26659324E+04  d E =-.266593E+04  mag=     1.0000
  20 F= -.26659434E+04 E0= -.26659434E+04  d E =-.266594E+04  mag=     1.0000
  21 F= -.26657493E+04 E0= -.26657493E+04  d E =-.266575E+04  mag=     1.0000
  22 F= -.26659450E+04 E0= -.26659450E+04  d E =-.266594E+04  mag=     1.0000
  23 F= -.26659168E+04 E0= -.26659168E+04  d E =-.266592E+04  mag=     1.0000
   1 F= -.26659473E+04 E0= -.26659473E+04  d E =-.766957E-11  mag=     1.0000

       N       E                     dE             d eps       ncg     rms          rms(c)
DAV:   1    -0.266594731525E+04   -0.26659E+04   -0.11779E-03  1432   0.680E-02    0.205E-02
DAV:   2    -0.266594733081E+04   -0.15562E-04   -0.22692E-04  1344   0.479E-02    0.156E-02
DAV:   3    -0.266594734194E+04   -0.11129E-04   -0.10915E-04  1344   0.299E-02
   1 F= -.26659473E+04 E0= -.26659473E+04  d E =-.766957E-11  mag=     1.0000

  free  energy   TOTEN  =     -2665.94734194 eV
  energy  without entropy=    -2665.94734194  energy(sigma->0) =    -2665.94734194
```

It started from PET-MAD's structure, with the bonds round one or two ions bent to hold the extra charge, slightly shaken. In 25 steps F fell by 0.84 eV, E0 ended at −2665.9473 eV, and the largest force ended at 0.119 eV/Å. The cell's moment is 1.00 μB. The relaxation and the second sampling of k took 315 min of wall time on 16 CPU cores.

Its atoms are F 1 to 72, Sc 73, Zr 74 to 102 and Po 103 to 126. These are the relaxed atoms nearest to the defect, and any others that moved far or hold much spin, with the moments that VASP found in their spheres.

| Atom | From the defect (Å) | Offset x, y, z (Å) | Moved (Å) | Moment (μB) |
|---|---|---|---|---|
| Sc73 (the defect's) | 0.00 | 0.00 0.00 0.00 | 0.21 | 0.01 |
| F14 | 2.00 | 1.89 0.16 0.61 | 0.14 | 0.00 |
| F24 | 2.02 | −1.98 0.31 0.30 | 0.22 | 0.00 |
| F22 | 2.06 | 0.19 −2.05 −0.18 | 0.09 | 0.00 |
| F12 | 2.10 | −0.39 −0.70 1.94 | 0.17 | 0.00 |
| F17 | 2.15 | −0.42 1.72 −1.22 | 0.08 | 0.00 |
| F31 | 2.18 | 0.03 1.89 1.10 | 0.10 | 0.00 |
| F35 | 3.23 | 1.84 2.59 −0.57 | 0.04 | 0.00 |
| Po103 | 3.28 | 1.80 −0.47 −2.70 | 0.05 | 0.03 |
| F9 | 3.38 | 1.85 −1.82 2.16 | 0.05 | 0.00 |
| Zr85 | 3.60 | 0.06 3.60 −0.02 | 0.03 | 0.00 |
| F66 | 3.70 | −2.06 −3.05 0.39 | 0.04 | 0.00 |
| Po123 | 3.71 | −2.26 −0.67 −2.86 | 0.34 | 0.14 |
| Zr75 | 3.77 | 3.77 −0.05 −0.14 | 0.04 | 0.01 |

VASP's levels round the last filled one were these, in eV.

```
 spin component 1
 k-point     1 :       0.2300    0.2700    0.2920
  band No.  band energies     occupation
    619       3.9256      1.00000
    620       4.0008      1.00000
    621       4.0376      1.00000
    622       4.1095      1.00000
    623       4.1625      1.00000
    624       4.1909      1.00000
    625       5.2479      0.00000
    626       5.2564      0.00000
    627       5.2968      0.00000
    628       5.3079      0.00000
    629       5.4335      0.00000
    630       5.4840      0.00000
 spin component 2
 k-point     1 :       0.2300    0.2700    0.2920
  band No.  band energies     occupation
    618       3.8673      1.00000
    619       3.9818      1.00000
    620       4.0214      1.00000
    621       4.0548      1.00000
    622       4.1251      1.00000
    623       4.1831      1.00000
    624       4.3948      0.00000
    625       5.2584      0.00000
    626       5.2659      0.00000
    627       5.3063      0.00000
    628       5.3239      0.00000
    629       5.4419      0.00000
```

The mean potential at the atoms differs from the perfect cell's so that +0.044 eV is added to each, and the perfect cell's highest filled level, 4.241 eV, is taken away. The shares are from VASP's projections on the atoms.

| Spin | Band | Level (eV) | Filling | Atoms spanned | Largest shares |
|---|---|---|---|---|---|
| up | 624 | −0.01 | 1.00 | 29.9 | Po123 7%, Po120 5%, Po108 5% |
| up | 625 | 1.05 | 0.00 | 16.7 | Zr88 11%, Zr83 11%, Zr98 10% |
| down | 623 | −0.01 | 1.00 | 24.9 | Po108 7%, Po113 7%, Po125 7% |
| down | 624 | 0.20 | 0.00 | 16.1 | Po123 19%, Po119 8%, Po103 5% |

The orbital that holds the hole, or part of it, spans 16.1 atoms and lies near the valence band's edge, so the hole has gone to the band. From this start the defect doesn't localise that carrier, so this isn't counted as a charge state of its own. The carrier is taken as free, which leaves out any weaker binding.

##### Charge −1

VASP printed this energy after each step of the relaxation, in eV, and then these last iterations.

```
   1 F= -.26613330E+04 E0= -.26613330E+04  d E =-.425734E-36
   1 F= -.26615194E+04 E0= -.26615194E+04  d E =-.266152E+04
   2 F= -.26615546E+04 E0= -.26615546E+04  d E =-.266155E+04
   3 F= -.26614951E+04 E0= -.26614951E+04  d E =-.266150E+04
   4 F= -.26616424E+04 E0= -.26616424E+04  d E =-.266164E+04
   5 F= -.26615630E+04 E0= -.26615630E+04  d E =-.266156E+04
   6 F= -.26616651E+04 E0= -.26616651E+04  d E =-.266167E+04
   7 F= -.26616328E+04 E0= -.26616328E+04  d E =-.266163E+04
   8 F= -.26616782E+04 E0= -.26616782E+04  d E =-.266168E+04
   9 F= -.26616682E+04 E0= -.26616682E+04  d E =-.266167E+04
  10 F= -.26616824E+04 E0= -.26616824E+04  d E =-.266168E+04
  11 F= -.26616698E+04 E0= -.26616698E+04  d E =-.266167E+04
  12 F= -.26616863E+04 E0= -.26616863E+04  d E =-.266169E+04
  13 F= -.26616759E+04 E0= -.26616759E+04  d E =-.266168E+04
  14 F= -.26616876E+04 E0= -.26616876E+04  d E =-.266169E+04
  15 F= -.26616799E+04 E0= -.26616799E+04  d E =-.266168E+04
  16 F= -.26616882E+04 E0= -.26616882E+04  d E =-.266169E+04
  17 F= -.26616821E+04 E0= -.26616821E+04  d E =-.266168E+04
   1 F= -.26616822E+04 E0= -.26616822E+04  d E =-.813625E-13

       N       E                     dE             d eps       ncg     rms          rms(c)
DAV:   1    -0.266168233164E+04   -0.26617E+04   -0.13622E-03   824   0.100E-01    0.645E-02
DAV:   2    -0.266168220947E+04    0.12216E-03   -0.10463E-03   832   0.667E-02    0.428E-02
DAV:   3    -0.266168219930E+04    0.10177E-04   -0.91457E-05   688   0.263E-02    0.181E-02
DAV:   4    -0.266168219153E+04    0.77645E-05   -0.29917E-05   672   0.203E-02
   1 F= -.26616822E+04 E0= -.26616822E+04  d E =-.813625E-13

  free  energy   TOTEN  =     -2661.68219153 eV
  energy  without entropy=    -2661.68219153  energy(sigma->0) =    -2661.68219153
```

At this charge every ion could keep its nominal one. It started from the perfect crystal's positions, slightly shaken. In 19 steps F fell by 0.35 eV, E0 ended at −2661.6822 eV, and the largest force ended at 0.129 eV/Å. Its electrons are even in number, and this run had no unpaired spins. The relaxation and the second sampling of k took 71 min of wall time on 16 CPU cores.

Its atoms are F 1 to 72, Sc 73, Zr 74 to 102 and Po 103 to 126. These are the relaxed atoms nearest to the defect, and any others that moved far.

| Atom | From the defect (Å) | Offset x, y, z (Å) | Moved (Å) |
|---|---|---|---|
| Sc73 (the defect's) | 0.00 | 0.00 0.00 0.00 | 0.10 |
| F14 | 2.03 | 1.93 0.17 0.60 | 0.04 |
| F24 | 2.03 | −1.92 0.48 0.43 | 0.08 |
| F22 | 2.07 | 0.31 −2.04 −0.15 | 0.04 |
| F12 | 2.10 | −0.34 −0.71 1.95 | 0.09 |
| F17 | 2.13 | −0.32 1.78 −1.13 | 0.08 |
| F31 | 2.25 | 0.14 1.92 1.17 | 0.10 |
| F35 | 3.31 | 1.94 2.64 −0.53 | 0.03 |
| Po103 | 3.33 | 1.97 −0.41 −2.64 | 0.05 |
| Po123 | 3.41 | −2.01 −0.60 −2.69 | 0.18 |
| F9 | 3.42 | 1.92 −1.76 2.22 | 0.03 |
| Zr85 | 3.62 | 0.15 3.61 0.06 | 0.05 |
| F66 | 3.62 | −1.96 −3.01 0.45 | 0.03 |
| Zr94 | 3.81 | −3.81 −0.01 −0.11 | 0.04 |

VASP's levels round the last filled one were these, in eV.

```
 k-point     1 :       0.2300    0.2700    0.2920
  band No.  band energies     occupation
    619       3.9277      2.00000
    620       4.0060      2.00000
    621       4.0451      2.00000
    622       4.1049      2.00000
    623       4.1664      2.00000
    624       4.2001      2.00000
    625       5.2488      0.00000
    626       5.2613      0.00000
    627       5.2945      0.00000
    628       5.3160      0.00000
    629       5.4502      0.00000
    630       5.5064      0.00000
```

The mean potential at the atoms differs from the perfect cell's so that +0.028 eV is added to each, and the perfect cell's highest filled level, 4.241 eV, is taken away. The shares are from VASP's projections on the atoms.

| Band | Level (eV) | Filling | Atoms spanned | Largest shares |
|---|---|---|---|---|
| 624 | −0.01 | 1.00 | 29.2 | Po123 8%, Po103 5%, Po108 5% |
| 625 | 1.04 | 0.00 | 17.7 | Zr79 10%, Zr88 10%, Zr93 10% |

VASP's potentials at the atoms were these, in eV.

```
       1 -80.9416       2 -80.6310       3 -81.1040       4 -81.5594       5 -81.3642
       6 -81.9846       7 -81.0819       8 -81.8341       9 -80.5639      10 -81.6191
      11 -81.7625      12 -81.0495      13 -80.7995      14 -81.3764      15 -81.0776
      16 -81.4800      17 -81.9405      18 -81.7596      19 -81.0389      20 -81.7626
      21 -80.7582      22 -81.1374      23 -82.2772      24 -81.3680      25 -80.8484
      26 -80.6581      27 -81.1056      28 -81.4884      29 -81.4025      30 -81.9579
      31 -80.6765      32 -81.6986      33 -80.5867      34 -81.4668      35 -81.6860
      36 -81.4317      37 -80.8212      38 -81.7542      39 -81.1237      40 -81.4874
      41 -82.3958      42 -81.7047      43 -81.0412      44 -81.7252      45 -80.7402
      46 -81.6366      47 -82.2484      48 -81.7168      49 -80.9168      50 -80.6581
      51 -81.0884      52 -81.5225      53 -81.3770      54 -81.9783      55 -81.0636
      56 -81.8011      57 -80.5734      58 -81.6358      59 -81.7509      60 -81.4272
      61 -80.8472      62 -81.6852      63 -81.1178      64 -81.4886      65 -82.3983
      66 -81.7407      67 -80.9422      68 -81.8454      69 -80.7356      70 -81.6485
      71 -82.2984      72 -81.7537      73 -52.5888      74 -85.3264      75 -87.1919
      76 -87.7162      77 -87.0844      78 -86.2858      79 -85.3437      80 -87.6551
      81 -87.0483      82 -86.3636      83 -85.3495      84 -87.2288      85 -87.5489
      86 -87.0648      87 -86.3968      88 -85.3846      89 -87.2530      90 -87.6404
      91 -87.0924      92 -86.4365      93 -85.2998      94 -87.2097      95 -87.6963
      96 -87.0735      97 -86.3779      98 -85.3657      99 -87.2513     100 -87.6447
     101 -87.0873     102 -86.2974     103-101.6388     104-101.8007     105-101.7493
     106-102.0257     107-101.7371     108-101.8249     109-101.6989     110-101.6852
     111-101.8498     112-101.8467     113-101.6684     114-102.0483     115-101.7760
     116-101.8959     117-101.7064     118-101.7142     119-101.8009     120-101.7871
     121-101.7527     122-102.0397     123-101.5598     124-101.8871     125-101.7457
     126-101.7107
```

The point-charge model gives +0.094 eV for the images. Beyond 6.97 Å the 46 far atoms' potentials differ from the model's by +0.043 V, with a scatter of 0.026 V. So E_corr = 0.094 − (−1)(0.043) = +0.138 eV.

E_defect − E_perfect = −2661.6822 − (−2676.5942) = 14.912 eV.

With the second sampling of k the same atoms gave this.

```
   1 F= -.26616823E+04 E0= -.26616823E+04  d E =-.162209E-41
```

There the difference is −2661.6823 − (−2676.5942) = 14.912 eV. The error bar is √(0.000² + 0.026² + 0.012²), which is rounded to 0.03 eV.

Against the pure elements, with E_F = 0, E_f = 14.912 + (0.138) + (−22.527) − (−11.084) + (−1)(4.442) = −0.84 ± 0.03 eV. It becomes −0.84 + (−2.09) − (−3.65) = 0.73 eV when F-rich and −0.84 + (−0.55) − (−2.51) = 1.12 eV when F-poor.

##### Its transition levels

Only charge −1 counts as a state of its own, so no level is found.

#### The O-on-F substitute, on site F17

##### Charge +1

VASP printed this energy after each step of the relaxation, in eV, and then these last iterations.

```
   1 F= -.26835738E+04 E0= -.26835719E+04  d E =-.379729E-02
   1 F= -.26833913E+04 E0= -.26833913E+04  d E =-.268339E+04
   2 F= -.26836485E+04 E0= -.26836485E+04  d E =-.268365E+04
   3 F= -.26836721E+04 E0= -.26836721E+04  d E =-.268367E+04
   4 F= -.26837041E+04 E0= -.26837041E+04  d E =-.268370E+04
   5 F= -.26836967E+04 E0= -.26836967E+04  d E =-.268370E+04
   6 F= -.26837352E+04 E0= -.26837352E+04  d E =-.268374E+04
   7 F= -.26836872E+04 E0= -.26836872E+04  d E =-.268369E+04
   8 F= -.26837564E+04 E0= -.26837564E+04  d E =-.268376E+04
   9 F= -.26837219E+04 E0= -.26837219E+04  d E =-.268372E+04
  10 F= -.26837625E+04 E0= -.26837625E+04  d E =-.268376E+04
  11 F= -.26837542E+04 E0= -.26837542E+04  d E =-.268375E+04
  12 F= -.26837637E+04 E0= -.26837637E+04  d E =-.268376E+04
  13 F= -.26837479E+04 E0= -.26837479E+04  d E =-.268375E+04
  14 F= -.26837664E+04 E0= -.26837664E+04  d E =-.268377E+04
  15 F= -.26837467E+04 E0= -.26837467E+04  d E =-.268375E+04
  16 F= -.26837688E+04 E0= -.26837688E+04  d E =-.268377E+04
  17 F= -.26837606E+04 E0= -.26837606E+04  d E =-.268376E+04
  18 F= -.26837685E+04 E0= -.26837685E+04  d E =-.268377E+04
  19 F= -.26837571E+04 E0= -.26837571E+04  d E =-.268376E+04
   1 F= -.26837572E+04 E0= -.26837572E+04  d E =-.366091E-29

       N       E                     dE             d eps       ncg     rms          rms(c)
DAV:   1    -0.268375726464E+04   -0.26838E+04   -0.32969E-04   744   0.705E-02    0.271E-02
DAV:   2    -0.268375723187E+04    0.32765E-04   -0.11341E-04   672   0.408E-02    0.130E-02
DAV:   3    -0.268375723893E+04   -0.70624E-05   -0.10808E-04   688   0.270E-02    0.994E-03
DAV:   4    -0.268375724104E+04   -0.21050E-05   -0.27588E-05   672   0.149E-02
   1 F= -.26837572E+04 E0= -.26837572E+04  d E =-.366091E-29

  free  energy   TOTEN  =     -2683.75724104 eV
  energy  without entropy=    -2683.75724104  energy(sigma->0) =    -2683.75724104
```

It has 2 holes more than the nominal charges would give. It started from the neutral state's atoms. In 21 steps F fell by 0.18 eV, E0 ended at −2683.7572 eV, and the largest force ended at 0.158 eV/Å. Its electrons are even in number, and this run had no unpaired spins. The relaxation and the second sampling of k took 96 min of wall time on 16 CPU cores.

Its atoms are O 1, F 2 to 72, Zr 73 to 102 and Po 103 to 126. These are the relaxed atoms nearest to the defect, and any others that moved far.

| Atom | From the defect (Å) | Offset x, y, z (Å) | Moved (Å) |
|---|---|---|---|
| O1 (the defect's) | 0.00 | 0.00 0.00 0.00 | 0.25 |
| Zr77 | 1.98 | 0.39 0.22 −1.93 | 0.47 |
| Zr79 | 2.02 | 0.32 −1.76 0.93 | 0.10 |
| Zr85 | 2.11 | 0.48 1.73 1.10 | 0.17 |
| F31 | 2.36 | 0.58 0.02 2.29 | 0.28 |
| F25 | 2.40 | 0.49 2.16 −0.94 | 0.11 |
| F35 | 2.49 | 2.32 0.80 0.42 | 0.07 |
| F24 | 2.59 | −1.62 −1.34 1.51 | 0.17 |
| F30 | 2.63 | −1.61 1.76 1.11 | 0.13 |
| F32 | 2.83 | −1.55 0.92 −2.18 | 0.04 |
| F71 | 3.16 | −3.15 0.01 −0.24 | 0.06 |
| F15 | 3.23 | 2.29 −1.68 1.54 | 0.06 |
| Po123 | 3.33 | −1.60 −2.44 −1.61 | 0.05 |
| F44 | 3.38 | 2.29 0.95 −2.29 | 0.04 |
| Po108 | 4.84 | 0.33 −0.77 −4.76 | 0.50 |

These pairs are much closer than any of their kind in the perfect crystal: Po–Po at 3.07 Å.

VASP's levels round the last filled one were these, in eV.

```
 k-point     1 :       0.2300    0.2700    0.2920
  band No.  band energies     occupation
    618       3.8524      2.00000
    619       3.9398      2.00000
    620       4.0744      2.00000
    621       4.1417      2.00000
    622       4.1737      2.00000
    623       4.2015      2.00000
    624       4.6825      0.00000
    625       5.2535      0.00000
    626       5.3108      0.00000
    627       5.3779      0.00000
    628       5.4135      0.00000
    629       5.5369      0.00000
```

The mean potential at the atoms differs from the perfect cell's so that −0.007 eV is added to each, and the perfect cell's highest filled level, 4.241 eV, is taken away. The shares are from VASP's projections on the atoms.

| Band | Level (eV) | Filling | Atoms spanned | Largest shares |
|---|---|---|---|---|
| 623 | −0.05 | 1.00 | 27.2 | Zr83 7%, Po124 6%, Zr73 6% |
| 624 | 0.43 | 0.00 | 7.2 | Po113 23%, Po108 23%, Zr93 10% |

VASP's potentials at the atoms were these, in eV.

```
       1 -75.8449       2 -80.8717       3 -80.6288       4 -81.0488       5 -81.4848
       6 -81.3226       7 -81.8762       8 -80.9781       9 -81.7565      10 -80.4951
      11 -81.5047      12 -81.6215      13 -81.3622      14 -80.7878      15 -81.6236
      16 -81.2269      17 -81.4733      18 -81.6609      19 -80.9574      20 -81.7602
      21 -80.6908      22 -81.2122      23 -82.1624      24 -81.5755      25 -80.9668
      26 -80.5335      27 -81.0497      28 -81.3903      29 -81.2762      30 -81.7709
      31 -80.6098      32 -81.6803      33 -80.4675      34 -81.2193      35 -81.5182
      36 -81.2713      37 -80.7356      38 -81.6681      39 -81.0290      40 -81.3520
      41 -82.2742      42 -81.4589      43 -80.9300      44 -81.7564      45 -80.6772
      46 -81.5275      47 -82.1744      48 -81.6986      49 -80.8191      50 -80.6289
      51 -81.2029      52 -81.4799      53 -81.3494      54 -81.8301      55 -80.9741
      56 -81.7815      57 -80.4969      58 -81.5060      59 -81.6192      60 -81.3117
      61 -80.8344      62 -81.6484      63 -81.0449      64 -81.4081      65 -82.2676
      66 -81.6478      67 -80.8273      68 -81.7716      69 -80.6343      70 -81.5259
      71 -82.1943      72 -81.6850      73 -85.2385      74 -87.1655      75 -87.6156
      76 -87.0294      77 -86.3355      78 -85.4963      79 -86.8453      80 -87.5649
      81 -87.0836      82 -86.4335      83 -85.3342      84 -87.1223      85 -87.2904
      86 -86.9553      87 -86.3240      88 -85.3534      89 -87.1761      90 -87.5114
      91 -86.9780      92 -86.4671      93 -85.4743      94 -87.1449      95 -87.5868
      96 -87.0803      97 -86.3486      98 -85.3123      99 -87.1742     100 -87.5880
     101 -87.0444     102 -86.4332     103-101.8002     104-101.7635     105-101.6348
     106-102.0047     107-101.6580     108-102.8519     109-101.6708     110-101.5839
     111-101.7671     112-101.9412     113-102.7761     114-101.9157     115-101.6669
     116-101.7993     117-101.6731     118-101.6089     119-101.7311     120-101.7533
     121-101.6355     122-102.0255     123-101.6410     124-101.7850     125-101.7905
     126-101.6111
```

The point-charge model gives +0.094 eV for the images. Beyond 6.97 Å the 45 far atoms' potentials differ from the model's by +0.033 V, with a scatter of 0.074 V. So E_corr = 0.094 − (+1)(0.033) = +0.061 eV.

E_defect − E_perfect = −2683.7572 − (−2676.5942) = −7.163 eV.

With the second sampling of k the same atoms gave this.

```
   1 F= -.26837228E+04 E0= -.26837228E+04  d E =-.111687E-29
```

There the difference is −2683.7228 − (−2676.5942) = −7.129 eV. The error bar is √(0.034² + 0.074² + 0.018²), which is rounded to 0.09 eV.

Against the pure elements, with E_F = 0, E_f = −7.163 + (0.061) + (−2.857) − (−5.676) + (+1)(4.442) = 0.16 ± 0.09 eV. It becomes 0.16 + (−4.41) − (−4.77) = 0.52 eV when F-rich and 0.16 + (−4.80) − (−5.54) = 0.90 eV when F-poor.

##### Charge +1, another start, with two parallel spins

VASP printed this energy after each step of the relaxation, in eV, and then these last iterations.

```
   1 F= -.26835957E+04 E0= -.26835921E+04  d E =-.725023E-02  mag=     2.0000
   1 F= -.26833345E+04 E0= -.26833345E+04  d E =-.268333E+04  mag=     2.0000
   2 F= -.26836520E+04 E0= -.26836520E+04  d E =-.268365E+04  mag=     2.0000
   3 F= -.26836165E+04 E0= -.26836165E+04  d E =-.268362E+04  mag=     2.0000
   4 F= -.26836554E+04 E0= -.26836554E+04  d E =-.268366E+04  mag=     2.0000
   5 F= -.26836468E+04 E0= -.26836468E+04  d E =-.268365E+04  mag=     2.0000
   6 F= -.26836495E+04 E0= -.26836495E+04  d E =-.268365E+04  mag=     2.0000
   7 F= -.26836300E+04 E0= -.26836300E+04  d E =-.268363E+04  mag=     2.0000
   8 F= -.26836348E+04 E0= -.26836348E+04  d E =-.268363E+04  mag=     2.0000
   9 F= -.26836105E+04 E0= -.26836105E+04  d E =-.268361E+04  mag=     2.0000
  10 F= -.26836750E+04 E0= -.26836750E+04  d E =-.268368E+04  mag=     2.0000
  11 F= -.26836024E+04 E0= -.26836024E+04  d E =-.268360E+04  mag=     2.0000
  12 F= -.26836814E+04 E0= -.26836814E+04  d E =-.268368E+04  mag=     2.0000
  13 F= -.26836642E+04 E0= -.26836642E+04  d E =-.268366E+04  mag=     2.0000
  14 F= -.26836775E+04 E0= -.26836775E+04  d E =-.268368E+04  mag=     2.0000
  15 F= -.26836350E+04 E0= -.26836350E+04  d E =-.268364E+04  mag=     2.0000
  16 F= -.26836830E+04 E0= -.26836830E+04  d E =-.268368E+04  mag=     2.0000
  17 F= -.26836643E+04 E0= -.26836643E+04  d E =-.268366E+04  mag=     2.0000
  18 F= -.26836793E+04 E0= -.26836793E+04  d E =-.268368E+04  mag=     2.0000
  19 F= -.26836572E+04 E0= -.26836572E+04  d E =-.268366E+04  mag=     2.0000
   1 F= -.26836804E+04 E0= -.26836804E+04  d E =-.653520E-09  mag=     2.0000

       N       E                     dE             d eps       ncg     rms          rms(c)
DAV:   1    -0.268368039956E+04   -0.26837E+04   -0.68379E-04  1368   0.557E-02    0.165E-02
DAV:   2    -0.268368041329E+04   -0.13724E-04   -0.18751E-04  1344   0.367E-02    0.175E-02
DAV:   3    -0.268368042141E+04   -0.81219E-05   -0.97394E-05  1296   0.225E-02
   1 F= -.26836804E+04 E0= -.26836804E+04  d E =-.653520E-09  mag=     2.0000

  free  energy   TOTEN  =     -2683.68042141 eV
  energy  without entropy=    -2683.68042141  energy(sigma->0) =    -2683.68042141
```

It started from the neutral state's atoms. In 21 steps F fell by 0.08 eV, E0 ended at −2683.6804 eV, and the largest force ended at 0.117 eV/Å. The cell's moment was held at 2.00 μB. The relaxation and the second sampling of k took 192 min of wall time on 16 CPU cores.

Its atoms are O 1, F 2 to 72, Zr 73 to 102 and Po 103 to 126. These are the relaxed atoms nearest to the defect, and any others that moved far or hold much spin, with the moments that VASP found in their spheres.

| Atom | From the defect (Å) | Offset x, y, z (Å) | Moved (Å) | Moment (μB) |
|---|---|---|---|---|
| O1 (the defect's) | 0.00 | 0.00 0.00 0.00 | 0.13 | 0.01 |
| Zr77 | 2.02 | 0.31 0.25 −1.98 | 0.30 | 0.05 |
| Zr79 | 2.02 | 0.28 −1.73 0.99 | 0.10 | 0.01 |
| Zr85 | 2.12 | 0.43 1.74 1.13 | 0.10 | 0.00 |
| F31 | 2.38 | 0.48 0.03 2.33 | 0.18 | 0.00 |
| F25 | 2.41 | 0.44 2.20 −0.88 | 0.07 | 0.00 |
| F35 | 2.48 | 2.29 0.79 0.55 | 0.08 | 0.00 |
| F24 | 2.65 | −1.66 −1.34 1.57 | 0.11 | 0.00 |
| F30 | 2.68 | −1.66 1.75 1.18 | 0.08 | 0.00 |
| F32 | 2.79 | −1.63 0.96 −2.05 | 0.07 | 0.00 |
| F71 | 3.22 | −3.22 0.00 −0.13 | 0.04 | 0.00 |
| F44 | 3.25 | 2.25 0.94 −2.14 | 0.02 | 0.00 |
| F15 | 3.25 | 2.23 −1.67 1.66 | 0.05 | 0.00 |
| Po123 | 3.36 | −1.69 −2.45 −1.55 | 0.09 | 0.04 |
| Po108 | 4.81 | 0.26 −1.12 −4.67 | 0.19 | 0.18 |
| Po113 | 4.94 | 0.30 2.44 −4.29 | 0.06 | 0.13 |

VASP's levels round the last filled one were these, in eV.

```
 spin component 1
 k-point     1 :       0.2300    0.2700    0.2920
  band No.  band energies     occupation
    619       3.9203      1.00000
    620       4.0416      1.00000
    621       4.0682      1.00000
    622       4.1084      1.00000
    623       4.1746      1.00000
    624       4.1828      1.00000
    625       5.2726      0.00000
    626       5.3003      0.00000
    627       5.3486      0.00000
    628       5.3912      0.00000
    629       5.5153      0.00000
    630       5.5519      0.00000
 spin component 2
 k-point     1 :       0.2300    0.2700    0.2920
  band No.  band energies     occupation
    617       3.7831      1.00000
    618       3.8940      1.00000
    619       3.9804      1.00000
    620       4.0757      1.00000
    621       4.1262      1.00000
    622       4.1830      1.00000
    623       4.3462      0.00000
    624       4.4671      0.00000
    625       5.2989      0.00000
    626       5.3283      0.00000
    627       5.3791      0.00000
    628       5.4280      0.00000
```

The mean potential at the atoms differs from the perfect cell's so that +0.001 eV is added to each, and the perfect cell's highest filled level, 4.241 eV, is taken away. The shares are from VASP's projections on the atoms.

| Spin | Band | Level (eV) | Filling | Atoms spanned | Largest shares |
|---|---|---|---|---|---|
| up | 624 | −0.06 | 1.00 | 31.7 | Po108 6%, Po120 6%, Po124 5% |
| up | 625 | 1.03 | 0.00 | 15.7 | Zr78 13%, Zr73 13%, Zr93 10% |
| down | 622 | −0.06 | 1.00 | 22.1 | Po109 7%, Po104 7%, Po121 7% |
| down | 623 | 0.11 | 0.00 | 24.7 | Po108 10%, Po120 8%, Po104 6% |
| down | 624 | 0.23 | 0.00 | 9.8 | Po113 19%, Po108 16%, Po112 11% |

The orbital that holds the hole, or part of it, spans 24.7 atoms and lies near the valence band's edge, so the hole has gone to the band. Another start for this charge left no carrier in a band, and that one counts as the defect's own state. Its cell's energy is 0.08 eV lower than this.

##### Charge 0

VASP printed this energy after each step of the relaxation, in eV, and then these last iterations.

```
   1 F= -.26785192E+04 E0= -.26785173E+04  d E =-.364093E-02  mag=     0.9528
   1 F= -.26786693E+04 E0= -.26786693E+04  d E =-.267867E+04  mag=     1.0000
   2 F= -.26789708E+04 E0= -.26789708E+04  d E =-.267897E+04  mag=     1.0000
   3 F= -.26783724E+04 E0= -.26783724E+04  d E =-.267837E+04  mag=     1.0000
   4 F= -.26793110E+04 E0= -.26793110E+04  d E =-.267931E+04  mag=     1.0000
   5 F= -.26787995E+04 E0= -.26787995E+04  d E =-.267880E+04  mag=     1.0000
   6 F= -.26793522E+04 E0= -.26793522E+04  d E =-.267935E+04  mag=     1.0000
   7 F= -.26793403E+04 E0= -.26793403E+04  d E =-.267934E+04  mag=     1.0000
   8 F= -.26793852E+04 E0= -.26793852E+04  d E =-.267939E+04  mag=     1.0000
   9 F= -.26793028E+04 E0= -.26793028E+04  d E =-.267930E+04  mag=     1.0000
  10 F= -.26794153E+04 E0= -.26794153E+04  d E =-.267942E+04  mag=     1.0000
  11 F= -.26793746E+04 E0= -.26793746E+04  d E =-.267937E+04  mag=     1.0000
  12 F= -.26794133E+04 E0= -.26794133E+04  d E =-.267941E+04  mag=     1.0000
  13 F= -.26794053E+04 E0= -.26794053E+04  d E =-.267941E+04  mag=     1.0000
  14 F= -.26794138E+04 E0= -.26794138E+04  d E =-.267941E+04  mag=     1.0000
  15 F= -.26793945E+04 E0= -.26793945E+04  d E =-.267939E+04  mag=     1.0000
  16 F= -.26794119E+04 E0= -.26794119E+04  d E =-.267941E+04  mag=     1.0000
  17 F= -.26793639E+04 E0= -.26793639E+04  d E =-.267936E+04  mag=     1.0000
   1 F= -.26794131E+04 E0= -.26794131E+04  d E =-.318136E-25  mag=     1.0000

       N       E                     dE             d eps       ncg     rms          rms(c)
DAV:   1    -0.267941307672E+04   -0.26794E+04   -0.52604E-04  1344   0.498E-02    0.122E-02
DAV:   2    -0.267941308815E+04   -0.11437E-04   -0.17250E-04  1344   0.340E-02    0.128E-02
DAV:   3    -0.267941310189E+04   -0.13732E-04   -0.95100E-05  1344   0.220E-02
   1 F= -.26794131E+04 E0= -.26794131E+04  d E =-.318136E-25  mag=     1.0000

  free  energy   TOTEN  =     -2679.41310189 eV
  energy  without entropy=    -2679.41310189  energy(sigma->0) =    -2679.41310189
```

It has 1 hole more than the nominal charges would give. It started from PET-MAD's structure, with the bonds round one or two ions bent to hold the extra charge, slightly shaken. In 19 steps F fell by 0.89 eV, E0 ended at −2679.4131 eV, and the largest force ended at 0.129 eV/Å. The cell's moment is 1.00 μB. The relaxation and the second sampling of k took 245 min of wall time on 16 CPU cores.

Its atoms are O 1, F 2 to 72, Zr 73 to 102 and Po 103 to 126. These are the relaxed atoms nearest to the defect, and any others that moved far or hold much spin, with the moments that VASP found in their spheres.

| Atom | From the defect (Å) | Offset x, y, z (Å) | Moved (Å) | Moment (μB) |
|---|---|---|---|---|
| O1 (the defect's) | 0.00 | 0.00 0.00 0.00 | 0.14 | 0.00 |
| Zr77 | 2.01 | 0.31 0.21 −1.98 | 0.30 | 0.05 |
| Zr79 | 2.02 | 0.27 −1.74 0.98 | 0.09 | 0.00 |
| Zr85 | 2.11 | 0.43 1.73 1.12 | 0.10 | 0.00 |
| F31 | 2.37 | 0.48 0.03 2.32 | 0.18 | 0.00 |
| F25 | 2.39 | 0.43 2.18 −0.89 | 0.06 | 0.00 |
| F35 | 2.48 | 2.28 0.79 0.54 | 0.08 | 0.00 |
| F24 | 2.64 | −1.67 −1.32 1.57 | 0.09 | 0.00 |
| F30 | 2.68 | −1.66 1.74 1.17 | 0.07 | 0.00 |
| F32 | 2.78 | −1.64 0.92 −2.05 | 0.03 | 0.00 |
| F44 | 3.24 | 2.25 0.92 −2.14 | 0.02 | 0.00 |
| F71 | 3.24 | −3.24 −0.01 −0.13 | 0.03 | 0.00 |
| F15 | 3.24 | 2.23 −1.68 1.64 | 0.03 | 0.00 |
| Po123 | 3.36 | −1.69 −2.49 −1.51 | 0.05 | 0.00 |
| Po108 | 4.83 | 0.28 −1.09 −4.70 | 0.20 | 0.13 |
| Po113 | 4.92 | 0.29 2.41 −4.28 | 0.08 | 0.14 |

VASP's levels round the last filled one were these, in eV.

```
 spin component 1
 k-point     1 :       0.2300    0.2700    0.2920
  band No.  band energies     occupation
    619       3.9340      1.00000
    620       4.0622      1.00000
    621       4.0968      1.00000
    622       4.1543      1.00000
    623       4.1708      1.00000
    624       4.2081      1.00000
    625       5.2829      0.00000
    626       5.3095      0.00000
    627       5.3507      0.00000
    628       5.3981      0.00000
    629       5.5090      0.00000
    630       5.5505      0.00000
 spin component 2
 k-point     1 :       0.2300    0.2700    0.2920
  band No.  band energies     occupation
    618       3.8657      1.00000
    619       3.9574      1.00000
    620       4.0700      1.00000
    621       4.1508      1.00000
    622       4.1813      1.00000
    623       4.1963      1.00000
    624       4.5143      0.00000
    625       5.2911      0.00000
    626       5.3226      0.00000
    627       5.3641      0.00000
    628       5.4121      0.00000
    629       5.5121      0.00000
```

The mean potential at the atoms differs from the perfect cell's so that −0.013 eV is added to each, and the perfect cell's highest filled level, 4.241 eV, is taken away. The shares are from VASP's projections on the atoms.

| Spin | Band | Level (eV) | Filling | Atoms spanned | Largest shares |
|---|---|---|---|---|---|
| up | 624 | −0.05 | 1.00 | 25.8 | Po113 6%, Po108 6%, Po104 5% |
| up | 625 | 1.03 | 0.00 | 14.8 | Zr83 15%, Zr98 13%, Zr88 11% |
| down | 623 | −0.06 | 1.00 | 29.2 | Po120 7%, Po104 6%, Po108 6% |
| down | 624 | 0.26 | 0.00 | 9 | Po113 20%, Po108 19%, Zr77 8% |

E_defect − E_perfect = −2679.4131 − (−2676.5942) = −2.819 eV.

With the second sampling of k the same atoms gave this.

```
   1 F= -.26793880E+04 E0= -.26793880E+04  d E =-.116059E-12  mag=     1.0000
```

There the difference is −2679.3880 − (−2676.5942) = −2.794 eV. The error bar is √(0.025² + 0.008²), which is rounded to 0.03 eV.

Against the pure elements, with E_F = 0, E_f = −2.819 + (−2.857) − (−5.676) = 0.00 ± 0.03 eV. It becomes 0.00 + (−4.41) − (−4.77) = 0.36 eV when F-rich and 0.00 + (−4.80) − (−5.54) = 0.74 eV when F-poor.

##### Charge −1

VASP printed this energy after each step of the relaxation, in eV, and then these last iterations.

```
   1 F= -.26740394E+04 E0= -.26740394E+04  d E =-.190468E-21
   1 F= -.26748979E+04 E0= -.26748979E+04  d E =-.267490E+04
   2 F= -.26748697E+04 E0= -.26748697E+04  d E =-.267487E+04
   3 F= -.26750235E+04 E0= -.26750235E+04  d E =-.267502E+04
   4 F= -.26748280E+04 E0= -.26748280E+04  d E =-.267483E+04
   5 F= -.26750683E+04 E0= -.26750683E+04  d E =-.267507E+04
   6 F= -.26750309E+04 E0= -.26750309E+04  d E =-.267503E+04
   7 F= -.26750802E+04 E0= -.26750802E+04  d E =-.267508E+04
   8 F= -.26750748E+04 E0= -.26750748E+04  d E =-.267507E+04
   9 F= -.26750828E+04 E0= -.26750828E+04  d E =-.267508E+04
  10 F= -.26750755E+04 E0= -.26750755E+04  d E =-.267508E+04
  11 F= -.26750850E+04 E0= -.26750850E+04  d E =-.267509E+04
  12 F= -.26750784E+04 E0= -.26750784E+04  d E =-.267508E+04
  13 F= -.26750867E+04 E0= -.26750867E+04  d E =-.267509E+04
  14 F= -.26750816E+04 E0= -.26750816E+04  d E =-.267508E+04
  15 F= -.26750867E+04 E0= -.26750867E+04  d E =-.267509E+04
   1 F= -.26750842E+04 E0= -.26750842E+04  d E =-.215790E-11

       N       E                     dE             d eps       ncg     rms          rms(c)
...
DAV:   3    -0.267507643183E+04    0.15251E+00   -0.67106E-01  1496   0.222E+00    0.317E+00
DAV:   4    -0.267508607128E+04   -0.96395E-02   -0.32067E-01  1688   0.169E+00    0.937E-01
DAV:   5    -0.267508405071E+04    0.20206E-02   -0.60431E-02  1704   0.867E-01    0.771E-01
DAV:   6    -0.267508457692E+04   -0.52621E-03   -0.14864E-02  1808   0.322E-01    0.449E-01
DAV:   7    -0.267508419041E+04    0.38651E-03   -0.29399E-03  1416   0.191E-01    0.258E-01
DAV:   8    -0.267508419501E+04   -0.46013E-05   -0.11488E-03   936   0.117E-01
   1 F= -.26750842E+04 E0= -.26750842E+04  d E =-.215790E-11

  free  energy   TOTEN  =     -2675.08419501 eV
  energy  without entropy=    -2675.08419501  energy(sigma->0) =    -2675.08419501
```

At this charge every ion could keep its nominal one. It started from the perfect crystal's positions, slightly shaken. In 17 steps F fell by 1.04 eV, E0 ended at −2675.0842 eV, and the largest force ended at 0.084 eV/Å. Its electrons are even in number, and this run had no unpaired spins. The relaxation and the second sampling of k took 65 min of wall time on 16 CPU cores.

Its atoms are O 1, F 2 to 72, Zr 73 to 102 and Po 103 to 126. These are the relaxed atoms nearest to the defect, and any others that moved far.

| Atom | From the defect (Å) | Offset x, y, z (Å) | Moved (Å) |
|---|---|---|---|
| O1 (the defect's) | 0.00 | 0.00 0.00 0.00 | 0.10 |
| Zr79 | 2.01 | 0.24 −1.73 1.01 | 0.13 |
| Zr77 | 2.05 | 0.26 0.22 −2.02 | 0.17 |
| Zr85 | 2.11 | 0.40 1.73 1.13 | 0.09 |
| F31 | 2.39 | 0.43 0.04 2.35 | 0.12 |
| F25 | 2.40 | 0.39 2.21 −0.85 | 0.08 |
| F35 | 2.47 | 2.26 0.79 0.62 | 0.08 |
| F24 | 2.68 | −1.70 −1.30 1.62 | 0.05 |
| F30 | 2.71 | −1.70 1.72 1.23 | 0.05 |
| F32 | 2.75 | −1.70 0.90 −1.96 | 0.04 |
| F44 | 3.14 | 2.22 0.90 −2.03 | 0.03 |
| F15 | 3.25 | 2.19 −1.68 1.71 | 0.01 |
| F71 | 3.29 | −3.29 −0.02 −0.05 | 0.02 |
| Po123 | 3.36 | −1.74 −2.49 −1.43 | 0.07 |

VASP's levels round the last filled one were these, in eV.

```
 k-point     1 :       0.2300    0.2700    0.2920
  band No.  band energies     occupation
    619       3.9638      2.00000
    620       4.0683      2.00000
    621       4.1280      2.00000
    622       4.1593      2.00000
    623       4.1970      2.00000
    624       4.2685      2.00000
    625       5.2994      0.00000
    626       5.3149      0.00000
    627       5.3504      0.00000
    628       5.4021      0.00000
    629       5.4836      0.00000
    630       5.5300      0.00000
```

The mean potential at the atoms differs from the perfect cell's so that −0.024 eV is added to each, and the perfect cell's highest filled level, 4.241 eV, is taken away. The shares are from VASP's projections on the atoms.

| Band | Level (eV) | Filling | Atoms spanned | Largest shares |
|---|---|---|---|---|
| 624 | 0.00 | 1.00 | 17.8 | Po113 12%, Po108 10%, Po112 9% |
| 625 | 1.03 | 0.00 | 15.1 | Zr88 15%, Zr83 13%, Zr73 11% |

VASP's potentials at the atoms were these, in eV.

```
       1 -75.5255       2 -80.8840       3 -80.5620       4 -81.0442       5 -81.4882
       6 -81.3265       7 -81.9578       8 -81.0339       9 -81.8046      10 -80.5165
      11 -81.5735      12 -81.7198      13 -81.0618      14 -80.7606      15 -81.6337
      16 -80.9693      17 -81.4095      18 -81.7243      19 -80.9870      20 -81.7613
      21 -80.6937      22 -81.1548      23 -82.1960      24 -81.5815      25 -80.6528
      26 -80.6067      27 -81.0557      28 -81.2674      29 -81.3614      30 -81.8230
      31 -80.6734      32 -81.6382      33 -80.5360      34 -81.2812      35 -81.5537
      36 -81.3930      37 -80.7250      38 -81.7524      39 -81.0819      40 -81.4480
      41 -82.3562      42 -81.4352      43 -80.9430      44 -81.6847      45 -80.6879
      46 -81.6032      47 -82.1821      48 -81.7318      49 -80.8751      50 -80.5990
      51 -81.0145      52 -81.4596      53 -81.3435      54 -81.9229      55 -81.0278
      56 -81.7901      57 -80.5154      58 -81.5757      59 -81.7110      60 -81.3759
      61 -80.8246      62 -81.7112      63 -81.0633      64 -81.4404      65 -82.3510
      66 -81.6984      67 -80.8657      68 -81.8219      69 -80.6936      70 -81.5876
      71 -82.2354      72 -81.7613      73 -85.2890      74 -87.1758      75 -87.6642
      76 -87.0171      77 -86.0674      78 -85.2746      79 -86.7444      80 -87.5918
      81 -87.0044      82 -86.3357      83 -85.3077      84 -87.1969      85 -87.2161
      86 -87.0520      87 -86.3595      88 -85.3437      89 -87.2278      90 -87.5057
      91 -87.0479      92 -86.3913      93 -85.2296      94 -87.1713      95 -87.6371
      96 -87.0111      97 -86.3373      98 -85.3084      99 -87.2296     100 -87.6125
     101 -87.0232     102 -86.3183     103-101.7077     104-101.7511     105-101.6973
     106-101.9601     107-101.7162     108-101.6784     109-101.6496     110-101.6160
     111-101.8072     112-101.7906     113-101.5114     114-101.9917     115-101.7352
     116-101.8433     117-101.6501     118-101.6695     119-101.7867     120-101.7609
     121-101.6960     122-101.9781     123-101.6354     124-101.8508     125-101.6851
     126-101.6553
```

The point-charge model gives +0.094 eV for the images. Beyond 6.97 Å the 48 far atoms' potentials differ from the model's by −0.007 V, with a scatter of 0.036 V. So E_corr = 0.094 − (−1)(−0.007) = +0.088 eV.

E_defect − E_perfect = −2675.0842 − (−2676.5942) = 1.510 eV.

With the second sampling of k the same atoms gave this.

```
   1 F= -.26750847E+04 E0= -.26750847E+04  d E =-.488213E-33
```

There the difference is −2675.0847 − (−2676.5942) = 1.510 eV. The error bar is √(0.000² + 0.036² + 0.006²), which is rounded to 0.04 eV.

Against the pure elements, with E_F = 0, E_f = 1.510 + (0.088) + (−2.857) − (−5.676) + (−1)(4.442) = −0.03 ± 0.04 eV. It becomes −0.03 + (−4.41) − (−4.77) = 0.33 eV when F-rich and −0.03 + (−4.80) − (−5.54) = 0.71 eV when F-poor.

##### Its transition levels

Of these states, that at −1 is lowest for every Fermi level in the gap.

#### The Nb-on-Zr substitute, on site Zr1

##### Charge +1

VASP printed this energy after each step of the relaxation, in eV, and then these last iterations.

```
   1 F= -.26810928E+04 E0= -.26810928E+04  d E =-.104799E-63
   1 F= -.26807245E+04 E0= -.26807245E+04  d E =-.268072E+04
   2 F= -.26812185E+04 E0= -.26812185E+04  d E =-.268122E+04
   3 F= -.26810769E+04 E0= -.26810769E+04  d E =-.268108E+04
   4 F= -.26812809E+04 E0= -.26812809E+04  d E =-.268128E+04
   5 F= -.26811981E+04 E0= -.26811981E+04  d E =-.268120E+04
   6 F= -.26812975E+04 E0= -.26812975E+04  d E =-.268130E+04
   7 F= -.26812988E+04 E0= -.26812988E+04  d E =-.268130E+04
   8 F= -.26813072E+04 E0= -.26813072E+04  d E =-.268131E+04
   9 F= -.26813044E+04 E0= -.26813044E+04  d E =-.268130E+04
  10 F= -.26813097E+04 E0= -.26813097E+04  d E =-.268131E+04
  11 F= -.26813057E+04 E0= -.26813057E+04  d E =-.268131E+04
  12 F= -.26813141E+04 E0= -.26813141E+04  d E =-.268131E+04
  13 F= -.26813021E+04 E0= -.26813021E+04  d E =-.268130E+04
  14 F= -.26813161E+04 E0= -.26813161E+04  d E =-.268132E+04
  15 F= -.26813036E+04 E0= -.26813036E+04  d E =-.268130E+04
  16 F= -.26813186E+04 E0= -.26813186E+04  d E =-.268132E+04
  17 F= -.26813049E+04 E0= -.26813049E+04  d E =-.268130E+04
  18 F= -.26813194E+04 E0= -.26813194E+04  d E =-.268132E+04
  19 F= -.26813111E+04 E0= -.26813111E+04  d E =-.268131E+04
   1 F= -.26813112E+04 E0= -.26813112E+04  d E =-.111967E-16

       N       E                     dE             d eps       ncg     rms          rms(c)
DAV:   1    -0.268131140972E+04   -0.26813E+04   -0.24684E-03   896   0.145E-01    0.947E-02
DAV:   2    -0.268131122616E+04    0.18357E-03   -0.27247E-03   904   0.107E-01    0.897E-02
DAV:   3    -0.268131117172E+04    0.54435E-04   -0.24680E-04   744   0.380E-02    0.455E-02
DAV:   4    -0.268131117031E+04    0.14150E-05   -0.67527E-05   696   0.194E-02
   1 F= -.26813112E+04 E0= -.26813112E+04  d E =-.111967E-16

  free  energy   TOTEN  =     -2681.31117031 eV
  energy  without entropy=    -2681.31117031  energy(sigma->0) =    -2681.31117031
```

At this charge every ion could keep its nominal one. It started from the perfect crystal's positions, slightly shaken. In 21 steps F fell by 0.22 eV, E0 ended at −2681.3112 eV, and the largest force ended at 0.147 eV/Å. Its electrons are even in number, and this run had no unpaired spins. The relaxation and the second sampling of k took 98 min of wall time on 16 CPU cores.

Its atoms are F 1 to 72, Zr 73 to 101, Nb 102 and Po 103 to 126. These are the relaxed atoms nearest to the defect, and any others that moved far.

| Atom | From the defect (Å) | Offset x, y, z (Å) | Moved (Å) |
|---|---|---|---|
| Nb102 (the defect's) | 0.00 | 0.00 0.00 0.00 | 0.08 |
| F3 | 2.34 | 0.13 −1.76 −1.53 | 0.02 |
| Po121 | 2.89 | 1.83 1.56 1.61 | 0.06 |
| Po118 | 2.92 | 1.74 1.07 −2.08 | 0.19 |
| Po117 | 2.92 | −1.91 1.57 1.56 | 0.06 |
| Po116 | 2.96 | 1.80 −2.10 1.04 | 0.11 |
| Po104 | 3.02 | −1.91 −2.13 0.98 | 0.08 |
| Po106 | 3.06 | −1.94 1.00 −2.15 | 0.09 |
| Zr75 | 3.67 | −0.22 −1.27 −3.44 | 0.03 |
| Zr87 | 3.77 | 3.77 −0.06 −0.04 | 0.02 |
| F56 | 3.86 | −0.04 −0.02 3.86 | 0.02 |
| Zr77 | 3.94 | −3.94 −0.08 −0.03 | 0.00 |
| F2 | 4.17 | −1.98 −2.36 −2.81 | 0.01 |
| Zr81 | 4.17 | −1.96 −0.71 3.61 | 0.04 |

VASP's levels round the last filled one were these, in eV.

```
 k-point     1 :       0.2300    0.2700    0.2920
  band No.  band energies     occupation
    618       3.8860      2.00000
    619       3.9775      2.00000
    620       3.9872      2.00000
    621       4.0573      2.00000
    622       4.1022      2.00000
    623       4.1573      2.00000
    624       4.9748      0.00000
    625       5.0010      0.00000
    626       5.2774      0.00000
    627       5.3177      0.00000
    628       5.4152      0.00000
    629       5.4691      0.00000
```

The mean potential at the atoms differs from the perfect cell's so that +0.059 eV is added to each, and the perfect cell's highest filled level, 4.241 eV, is taken away. The shares are from VASP's projections on the atoms.

| Band | Level (eV) | Filling | Atoms spanned | Largest shares |
|---|---|---|---|---|
| 623 | −0.02 | 1.00 | 20.3 | Po112 10%, Po125 10%, Po113 9% |
| 624 | 0.79 | 0.00 | 3.7 | Nb102 50%, Zr87 8%, Zr86 6% |
| 625 | 0.82 | 0.00 | 4.1 | Nb102 48%, Zr87 8%, Zr77 5% |

VASP's potentials at the atoms were these, in eV.

```
       1 -80.8728       2 -80.6003       3 -80.9241       4 -81.4593       5 -81.3389
       6 -81.9224       7 -81.0085       8 -81.8056       9 -80.5561      10 -81.5922
      11 -81.7070      12 -81.3707      13 -80.8373      14 -81.7511      15 -81.1045
      16 -81.4746      17 -82.3274      18 -81.7089      19 -81.0297      20 -81.7906
      21 -80.7353      22 -81.5820      23 -82.3275      24 -81.7538      25 -80.8871
      26 -80.7278      27 -81.0878      28 -81.4928      29 -81.3809      30 -81.9226
      31 -81.0078      32 -81.8065      33 -80.6015      34 -81.5645      35 -81.7164
      36 -81.4403      37 -80.8631      38 -81.7496      39 -81.2092      40 -81.5708
      41 -82.4237      42 -81.7078      43 -81.0153      44 -81.8484      45 -80.7319
      46 -81.6366      47 -82.2684      48 -81.7757      49 -80.9530      50 -80.6065
      51 -81.0582      52 -81.5116      53 -81.3450      54 -81.9298      55 -81.0215
      56 -81.8633      57 -80.5355      58 -81.5788      59 -81.7208      60 -81.3636
      61 -80.8241      62 -81.7143      63 -81.0909      64 -81.4771      65 -82.3121
      66 -81.7163      67 -81.0051      68 -81.8578      69 -80.7097      70 -81.5784
      71 -82.2712      72 -81.7441      73 -87.2467      74 -87.6581      75 -87.0271
      76 -86.4003      77 -85.4015      78 -87.2572      79 -87.6492      80 -87.1217
      81 -86.4925      82 -85.3335      83 -87.2366      84 -87.6664      85 -87.0924
      86 -86.4760      87 -85.4138      88 -87.2881      89 -87.6639      90 -87.1949
      91 -86.4523      92 -85.3461      93 -87.2164      94 -87.6909      95 -87.0538
      96 -86.3901      97 -85.3846      98 -87.2364      99 -87.6449     100 -87.0703
     101 -86.4169     102 -41.8014     103-101.8157     104-102.0027     105-101.6817
     106-102.1405     107-101.7697     108-101.8453     109-101.6629     110-101.6638
     111-101.8324     112-101.8225     113-101.7015     114-102.0018     115-101.7161
     116-102.1103     117-102.0043     118-101.9022     119-101.7832     120-101.7928
     121-102.0513     122-101.9659     123-101.7086     124-101.8454     125-101.6992
     126-101.6583
```

The point-charge model gives +0.094 eV for the images. Beyond 6.97 Å the 70 far atoms' potentials differ from the model's by +0.070 V, with a scatter of 0.019 V. So E_corr = 0.094 − (+1)(0.070) = +0.024 eV.

E_defect − E_perfect = −2681.3112 − (−2676.5942) = −4.717 eV.

With the second sampling of k the same atoms gave this.

```
   1 F= -.26813058E+04 E0= -.26813058E+04  d E =-.594767E-62
```

There the difference is −2681.3058 − (−2676.5942) = −4.712 eV. The error bar is √(0.005² + 0.019² + 0.014²), which is rounded to 0.03 eV.

Against the pure elements, with E_F = 0, E_f = −4.717 + (0.024) + (−22.527) − (−24.536) + (+1)(4.442) = 1.76 ± 0.03 eV. It becomes 1.76 + (−2.09) − (0.00) = −0.33 eV when F-rich and 1.76 + (−0.55) − (0.00) = 1.21 eV when F-poor.

##### Charge 0

VASP printed this energy after each step of the relaxation, in eV, and then these last iterations.

```
   1 F= -.26764915E+04 E0= -.26764915E+04  d E =-.141331E-28  mag=     1.0000
   1 F= -.26762065E+04 E0= -.26762065E+04  d E =-.267621E+04  mag=     1.0000
   2 F= -.26765395E+04 E0= -.26765395E+04  d E =-.267654E+04  mag=     1.0000
   3 F= -.26765044E+04 E0= -.26765044E+04  d E =-.267650E+04  mag=     1.0000
   4 F= -.26765585E+04 E0= -.26765585E+04  d E =-.267656E+04  mag=     1.0000
   5 F= -.26765453E+04 E0= -.26765453E+04  d E =-.267655E+04  mag=     1.0000
   6 F= -.26765586E+04 E0= -.26765586E+04  d E =-.267656E+04  mag=     1.0000
   7 F= -.26765429E+04 E0= -.26765429E+04  d E =-.267654E+04  mag=     1.0000
   8 F= -.26765614E+04 E0= -.26765614E+04  d E =-.267656E+04  mag=     1.0000
   9 F= -.26765205E+04 E0= -.26765205E+04  d E =-.267652E+04  mag=     1.0000
  10 F= -.26765720E+04 E0= -.26765720E+04  d E =-.267657E+04  mag=     1.0000
  11 F= -.26765670E+04 E0= -.26765670E+04  d E =-.267657E+04  mag=     1.0000
  12 F= -.26765693E+04 E0= -.26765693E+04  d E =-.267657E+04  mag=     1.0000
  13 F= -.26765318E+04 E0= -.26765318E+04  d E =-.267653E+04  mag=     1.0000
  14 F= -.26765745E+04 E0= -.26765745E+04  d E =-.267657E+04  mag=     1.0000
  15 F= -.26765587E+04 E0= -.26765587E+04  d E =-.267656E+04  mag=     1.0000
  16 F= -.26765722E+04 E0= -.26765722E+04  d E =-.267657E+04  mag=     1.0000
  17 F= -.26765525E+04 E0= -.26765525E+04  d E =-.267655E+04  mag=     1.0000
   1 F= -.26765545E+04 E0= -.26765545E+04  d E =-.112111E-28  mag=     1.0000
   1 F= -.26765756E+04 E0= -.26765756E+04  d E =-.542019E-26  mag=     1.0000

       N       E                     dE             d eps       ncg     rms          rms(c)
DAV:   1    -0.267657553342E+04   -0.26766E+04   -0.69883E-04  1392   0.469E-02    0.513E-02
DAV:   2    -0.267657554495E+04   -0.11527E-04   -0.13571E-04  1352   0.319E-02    0.266E-02
DAV:   3    -0.267657555398E+04   -0.90312E-05   -0.69421E-05  1320   0.190E-02
   1 F= -.26765756E+04 E0= -.26765756E+04  d E =-.542019E-26  mag=     1.0000

  free  energy   TOTEN  =     -2676.57555398 eV
  energy  without entropy=    -2676.57555398  energy(sigma->0) =    -2676.57555398
```

It has 1 electron more than the nominal charges would give. It started from PET-MAD's structure, with the bonds round one or two ions bent to hold the extra charge, slightly shaken. In 20 steps F fell by 0.08 eV, E0 ended at −2676.5756 eV, and the largest force ended at 0.062 eV/Å. The cell's moment is 1.00 μB. The relaxation and the second sampling of k took 241 min of wall time on 16 CPU cores.

Its atoms are F 1 to 72, Zr 73 to 101, Nb 102 and Po 103 to 126. These are the relaxed atoms nearest to the defect, and any others that moved far or hold much spin, with the moments that VASP found in their spheres.

| Atom | From the defect (Å) | Offset x, y, z (Å) | Moved (Å) | Moment (μB) |
|---|---|---|---|---|
| Nb102 (the defect's) | 0.00 | 0.00 0.00 0.00 | 0.13 | 0.80 |
| F3 | 2.31 | 0.16 −1.68 −1.59 | 0.11 | 0.00 |
| Po116 | 2.94 | 1.87 −2.01 1.06 | 0.03 | −0.03 |
| Po121 | 2.94 | 1.82 1.71 1.56 | 0.11 | −0.03 |
| Po117 | 2.96 | −1.89 1.69 1.53 | 0.09 | −0.03 |
| Po104 | 2.97 | −1.94 −2.03 0.97 | 0.04 | −0.03 |
| Po118 | 3.04 | 1.81 1.19 −2.13 | 0.12 | −0.02 |
| Po106 | 3.11 | −1.91 1.15 −2.16 | 0.10 | −0.01 |
| Zr75 | 3.64 | −0.20 −1.09 −3.47 | 0.02 | 0.00 |
| Zr87 | 3.75 | 3.75 0.08 −0.05 | 0.05 | 0.05 |
| Zr77 | 3.90 | −3.90 0.08 −0.04 | 0.04 | 0.04 |
| F56 | 3.91 | −0.03 0.21 3.91 | 0.10 | 0.01 |
| Zr81 | 4.06 | −1.92 −0.54 3.54 | 0.05 | 0.06 |
| Zr86 | 4.08 | 1.88 −0.50 3.59 | 0.04 | 0.05 |

VASP's levels round the last filled one were these, in eV.

```
 spin component 1
 k-point     1 :       0.2300    0.2700    0.2920
  band No.  band energies     occupation
    619       3.9566      1.00000
    620       3.9849      1.00000
    621       4.0480      1.00000
    622       4.0926      1.00000
    623       4.1448      1.00000
    624       4.5567      1.00000
    625       4.9225      0.00000
    626       5.2758      0.00000
    627       5.2945      0.00000
    628       5.3958      0.00000
    629       5.4562      0.00000
    630       5.4817      0.00000
 spin component 2
 k-point     1 :       0.2300    0.2700    0.2920
  band No.  band energies     occupation
    618       3.8934      1.00000
    619       3.9805      1.00000
    620       4.0154      1.00000
    621       4.0790      1.00000
    622       4.1031      1.00000
    623       4.1692      1.00000
    624       5.1656      0.00000
    625       5.2757      0.00000
    626       5.3069      0.00000
    627       5.3268      0.00000
    628       5.4060      0.00000
    629       5.4618      0.00000
```

The mean potential at the atoms differs from the perfect cell's so that +0.051 eV is added to each, and the perfect cell's highest filled level, 4.241 eV, is taken away. The shares are from VASP's projections on the atoms.

| Spin | Band | Level (eV) | Filling | Atoms spanned | Largest shares |
|---|---|---|---|---|---|
| up | 624 | 0.37 | 1.00 | 3.5 | Nb102 52%, Zr81 6%, Zr86 6% |
| up | 625 | 0.73 | 0.00 | 4.4 | Nb102 46%, Zr87 7%, Zr77 4% |
| down | 623 | −0.02 | 1.00 | 23.8 | Po112 8%, Po125 7%, Po113 7% |
| down | 624 | 0.98 | 0.00 | 7.9 | Nb102 32%, Zr87 11%, Zr77 7% |

E_defect − E_perfect = −2676.5756 − (−2676.5942) = 0.019 eV.

With the second sampling of k the same atoms gave this.

```
   1 F= -.26765721E+04 E0= -.26765721E+04  d E =-.224376E-16  mag=     1.0000
```

There the difference is −2676.5721 − (−2676.5942) = 0.022 eV. The error bar is √(0.003² + 0.006²), which is rounded to 0.01 eV.

Against the pure elements, with E_F = 0, E_f = 0.019 + (−22.527) − (−24.536) = 2.03 ± 0.01 eV. It becomes 2.03 + (−2.09) − (0.00) = −0.06 eV when F-rich and 2.03 + (−0.55) − (0.00) = 1.47 eV when F-poor.

##### Charge −1, with two parallel spins

VASP printed this energy after each step of the relaxation, in eV, and then these last iterations.

```
   1 F= -.26716905E+04 E0= -.26716905E+04  d E =-.180609E-42  mag=     2.0000
   1 F= -.26713528E+04 E0= -.26713528E+04  d E =-.267135E+04  mag=     2.0000
   2 F= -.26716838E+04 E0= -.26716838E+04  d E =-.267168E+04  mag=     2.0000
   3 F= -.26715947E+04 E0= -.26715947E+04  d E =-.267159E+04  mag=     2.0000
   4 F= -.26717586E+04 E0= -.26717586E+04  d E =-.267176E+04  mag=     2.0000
   5 F= -.26716366E+04 E0= -.26716366E+04  d E =-.267164E+04  mag=     2.0000
   6 F= -.26717564E+04 E0= -.26717564E+04  d E =-.267176E+04  mag=     2.0000
   7 F= -.26717304E+04 E0= -.26717304E+04  d E =-.267173E+04  mag=     2.0000
   8 F= -.26717799E+04 E0= -.26717799E+04  d E =-.267178E+04  mag=     2.0000
   9 F= -.26717608E+04 E0= -.26717608E+04  d E =-.267176E+04  mag=     2.0000
  10 F= -.26717722E+04 E0= -.26717722E+04  d E =-.267177E+04  mag=     2.0000
  11 F= -.26717441E+04 E0= -.26717441E+04  d E =-.267174E+04  mag=     2.0000
  12 F= -.26717818E+04 E0= -.26717818E+04  d E =-.267178E+04  mag=     2.0000
  13 F= -.26717697E+04 E0= -.26717697E+04  d E =-.267177E+04  mag=     2.0000
  14 F= -.26717828E+04 E0= -.26717828E+04  d E =-.267178E+04  mag=     2.0000
  15 F= -.26717504E+04 E0= -.26717504E+04  d E =-.267175E+04  mag=     2.0000
   1 F= -.26717836E+04 E0= -.26717836E+04  d E =-.459777E-13  mag=     2.0000

       N       E                     dE             d eps       ncg     rms          rms(c)
DAV:   1    -0.267178355370E+04   -0.26718E+04   -0.16426E-03  1416   0.464E-02    0.559E-02
DAV:   2    -0.267178356984E+04   -0.16145E-04   -0.20517E-04  1376   0.320E-02    0.317E-02
DAV:   3    -0.267178357617E+04   -0.63239E-05   -0.89227E-05  1344   0.192E-02
   1 F= -.26717836E+04 E0= -.26717836E+04  d E =-.459777E-13  mag=     2.0000

  free  energy   TOTEN  =     -2671.78357617 eV
  energy  without entropy=    -2671.78357617  energy(sigma->0) =    -2671.78357617
```

It has 2 electrons more than the nominal charges would give. It started from the neutral state's atoms. In 17 steps F fell by 0.09 eV, E0 ended at −2671.7836 eV, and the largest force ended at 0.154 eV/Å. The cell's moment was held at 2.00 μB. The relaxation and the second sampling of k took 221 min of wall time on 16 CPU cores.

Its atoms are F 1 to 72, Zr 73 to 101, Nb 102 and Po 103 to 126. These are the relaxed atoms nearest to the defect, and any others that moved far or hold much spin, with the moments that VASP found in their spheres.

| Atom | From the defect (Å) | Offset x, y, z (Å) | Moved (Å) | Moment (μB) |
|---|---|---|---|---|
| Nb102 (the defect's) | 0.00 | 0.00 0.00 0.00 | 0.16 | 1.27 |
| F3 | 2.33 | 0.17 −1.67 −1.62 | 0.15 | 0.01 |
| Po116 | 2.96 | 1.86 −2.04 1.06 | 0.07 | −0.03 |
| Po121 | 2.97 | 1.81 1.76 1.55 | 0.08 | −0.03 |
| Po117 | 2.98 | −1.90 1.73 1.51 | 0.10 | −0.03 |
| Po104 | 2.98 | −1.97 −2.03 0.95 | 0.07 | −0.03 |
| Po118 | 3.08 | 1.80 1.22 −2.17 | 0.09 | −0.02 |
| Po106 | 3.15 | −1.94 1.17 −2.18 | 0.09 | −0.01 |
| Zr75 | 3.64 | −0.21 −1.05 −3.48 | 0.02 | 0.00 |
| Zr87 | 3.65 | 3.65 0.07 −0.06 | 0.13 | 0.12 |
| Zr77 | 3.88 | −3.88 0.08 −0.05 | 0.09 | 0.06 |
| F56 | 3.94 | −0.06 0.25 3.93 | 0.13 | 0.01 |
| Zr86 | 4.00 | 1.84 −0.48 3.53 | 0.09 | 0.08 |
| Zr81 | 4.01 | −1.92 −0.52 3.48 | 0.09 | 0.08 |

VASP's levels round the last filled one were these, in eV.

```
 spin component 1
 k-point     1 :       0.2300    0.2700    0.2920
  band No.  band energies     occupation
    620       3.9950      1.00000
    621       4.0471      1.00000
    622       4.0799      1.00000
    623       4.1586      1.00000
    624       4.5208      1.00000
    625       4.6695      1.00000
    626       5.2771      0.00000
    627       5.2996      0.00000
    628       5.3789      0.00000
    629       5.4437      0.00000
    630       5.4769      0.00000
    631       5.5108      0.00000
 spin component 2
 k-point     1 :       0.2300    0.2700    0.2920
  band No.  band energies     occupation
    618       3.9142      1.00000
    619       3.9844      1.00000
    620       4.0379      1.00000
    621       4.1000      1.00000
    622       4.1153      1.00000
    623       4.2009      1.00000
    624       5.2803      0.00000
    625       5.3076      0.00000
    626       5.3343      0.00000
    627       5.3687      0.00000
    628       5.4012      0.00000
    629       5.4593      0.00000
```

The mean potential at the atoms differs from the perfect cell's so that +0.041 eV is added to each, and the perfect cell's highest filled level, 4.241 eV, is taken away. The shares are from VASP's projections on the atoms.

| Spin | Band | Level (eV) | Filling | Atoms spanned | Largest shares |
|---|---|---|---|---|---|
| up | 624 | 0.32 | 1.00 | 3.7 | Nb102 50%, Zr81 8%, Zr86 7% |
| up | 625 | 0.47 | 1.00 | 4.8 | Nb102 44%, Zr87 6%, Po116 3% |
| up | 626 | 1.08 | 0.00 | 11.9 | Zr97 17%, Zr82 12%, Zr92 11% |
| down | 623 | 0.00 | 1.00 | 22.3 | Po112 9%, Po125 8%, Po108 7% |
| down | 624 | 1.08 | 0.00 | 16.5 | Zr97 12%, Zr92 9%, Zr77 8% |

VASP's potentials at the atoms were these, in eV.

```
       1 -80.9525       2 -80.5749       3 -80.8203       4 -81.5161       5 -81.2967
       6 -82.0147       7 -81.0767       8 -81.7892       9 -80.5253      10 -81.6063
      11 -81.8070      12 -81.4010      13 -80.8927      14 -81.7667      15 -81.0434
      16 -81.4781      17 -82.3762      18 -81.7840      19 -81.0929      20 -81.7969
      21 -80.7125      22 -81.6376      23 -82.1886      24 -81.7889      25 -80.9294
      26 -80.5969      27 -81.0670      28 -81.5237      29 -81.3798      30 -82.0101
      31 -81.0620      32 -81.7930      33 -80.5352      34 -81.6223      35 -81.7677
      36 -81.3717      37 -80.7100      38 -81.7562      39 -81.0561      40 -81.5047
      41 -82.2830      42 -81.7439      43 -81.0634      44 -81.6951      45 -80.6908
      46 -81.6340      47 -82.2801      48 -81.7644      49 -80.7839      50 -80.6017
      51 -81.0730      52 -81.4725      53 -81.3995      54 -81.9681      55 -81.0677
      56 -81.6827      57 -80.5401      58 -81.6146      59 -81.7614      60 -81.4233
      61 -80.8501      62 -81.7751      63 -81.0998      64 -81.4413      65 -82.4035
      66 -81.7410      67 -81.0568      68 -81.6929      69 -80.6820      70 -81.6170
      71 -82.3393      72 -81.7889      73 -87.2299      74 -87.7249      75 -86.9658
      76 -86.3636      77 -85.2886      78 -87.2663      79 -87.7140      80 -87.0213
      81 -86.2708      82 -85.3709      83 -87.2180      84 -87.7028      85 -87.0206
      86 -86.2333      87 -85.2282      88 -87.2624      89 -87.6142      90 -87.0182
      91 -86.3830      92 -85.3412      93 -87.2515      94 -87.6359      95 -87.0253
      96 -86.4009      97 -85.4173      98 -87.2704      99 -87.6711     100 -87.0569
     101 -86.4245     102 -40.8424     103-101.7937     104-101.8219     105-101.7383
     106-102.0168     107-101.7867     108-101.8450     109-101.7330     110-101.6673
     111-101.7908     112-101.7727     113-101.7148     114-101.9833     115-101.7638
     116-101.8869     117-101.7395     118-101.6861     119-101.8470     120-101.8085
     121-101.7405     122-102.0042     123-101.7715     124-101.8692     125-101.6793
     126-101.6819
```

The point-charge model gives +0.094 eV for the images. Beyond 6.97 Å the 71 far atoms' potentials differ from the model's by +0.024 V, with a scatter of 0.027 V. So E_corr = 0.094 − (−1)(0.024) = +0.119 eV.

E_defect − E_perfect = −2671.7836 − (−2676.5942) = 4.811 eV.

With the second sampling of k the same atoms gave this.

```
   1 F= -.26717831E+04 E0= -.26717831E+04  d E =-.358942E-33  mag=     2.0000
```

There the difference is −2671.7831 − (−2676.5942) = 4.811 eV. The error bar is √(0.000² + 0.027² + 0.006²), which is rounded to 0.03 eV.

Against the pure elements, with E_F = 0, E_f = 4.811 + (0.119) + (−22.527) − (−24.536) + (−1)(4.442) = 2.50 ± 0.03 eV. It becomes 2.50 + (−2.09) − (0.00) = 0.41 eV when F-rich and 2.50 + (−0.55) − (0.00) = 1.94 eV when F-poor.

##### Charge −1, another start

VASP printed this energy after each step of the relaxation, in eV, and then these last iterations.

```
   1 F= -.26712817E+04 E0= -.26712743E+04  d E =-.149159E-01
   1 F= -.26712182E+04 E0= -.26712182E+04  d E =-.267122E+04
   2 F= -.26713531E+04 E0= -.26713514E+04  d E =-.267135E+04
   3 F= -.26714437E+04 E0= -.26714437E+04  d E =-.267144E+04
   4 F= -.26713998E+04 E0= -.26713998E+04  d E =-.267140E+04
   5 F= -.26714829E+04 E0= -.26714829E+04  d E =-.267148E+04
   6 F= -.26714376E+04 E0= -.26714376E+04  d E =-.267144E+04
   7 F= -.26715044E+04 E0= -.26715044E+04  d E =-.267150E+04
   8 F= -.26714927E+04 E0= -.26714927E+04  d E =-.267149E+04
   9 F= -.26715140E+04 E0= -.26715140E+04  d E =-.267151E+04
  10 F= -.26714934E+04 E0= -.26714934E+04  d E =-.267149E+04
  11 F= -.26715217E+04 E0= -.26715217E+04  d E =-.267152E+04
  12 F= -.26715176E+04 E0= -.26715176E+04  d E =-.267152E+04
  13 F= -.26715238E+04 E0= -.26715238E+04  d E =-.267152E+04
  14 F= -.26715160E+04 E0= -.26715160E+04  d E =-.267152E+04
  15 F= -.26715259E+04 E0= -.26715259E+04  d E =-.267153E+04
  16 F= -.26715152E+04 E0= -.26715152E+04  d E =-.267152E+04
  17 F= -.26715267E+04 E0= -.26715267E+04  d E =-.267153E+04
  18 F= -.26715183E+04 E0= -.26715183E+04  d E =-.267152E+04
   1 F= -.26715183E+04 E0= -.26715183E+04  d E =-.956209E-24

       N       E                     dE             d eps       ncg     rms          rms(c)
DAV:   1    -0.267151843010E+04   -0.26715E+04   -0.11048E-03   872   0.871E-02    0.542E-02
DAV:   2    -0.267151836424E+04    0.65867E-04   -0.15451E-03   880   0.705E-02    0.620E-02
DAV:   3    -0.267151831412E+04    0.50114E-04   -0.21933E-04   720   0.284E-02    0.385E-02
DAV:   4    -0.267151831921E+04   -0.50916E-05   -0.64060E-05   696   0.143E-02
   1 F= -.26715183E+04 E0= -.26715183E+04  d E =-.956209E-24

  free  energy   TOTEN  =     -2671.51831921 eV
  energy  without entropy=    -2671.51831921  energy(sigma->0) =    -2671.51831921
```

It has 2 electrons more than the nominal charges would give. It started from the neutral state's atoms. In 20 steps F fell by 0.24 eV, E0 ended at −2671.5183 eV, and the largest force ended at 0.158 eV/Å. Its electrons are even in number, and this run had no unpaired spins. The relaxation and the second sampling of k took 91 min of wall time on 16 CPU cores.

Its atoms are F 1 to 72, Zr 73 to 101, Nb 102 and Po 103 to 126. These are the relaxed atoms nearest to the defect, and any others that moved far.

| Atom | From the defect (Å) | Offset x, y, z (Å) | Moved (Å) |
|---|---|---|---|
| Nb102 (the defect's) | 0.00 | 0.00 0.00 0.00 | 0.28 |
| F3 | 2.39 | 0.17 −1.63 −1.74 | 0.16 |
| Po116 | 2.89 | 1.92 −1.99 0.87 | 0.10 |
| Po104 | 2.92 | −1.97 −2.01 0.79 | 0.12 |
| Po121 | 2.95 | 1.84 1.82 1.41 | 0.09 |
| Po117 | 2.95 | −1.90 1.79 1.37 | 0.08 |
| Po118 | 3.06 | 1.73 1.26 −2.19 | 0.23 |
| Po106 | 3.20 | −1.91 1.20 −2.26 | 0.15 |
| Zr75 | 3.73 | −0.19 −0.98 −3.59 | 0.03 |
| Zr87 | 3.75 | 3.75 0.14 −0.18 | 0.07 |
| Zr81 | 3.77 | −1.79 −0.44 3.29 | 0.20 |
| Zr86 | 3.79 | 1.75 −0.40 3.34 | 0.22 |
| Zr77 | 3.89 | −3.89 0.13 −0.17 | 0.08 |
| F56 | 3.98 | −0.04 0.44 3.96 | 0.33 |

VASP's levels round the last filled one were these, in eV.

```
 k-point     1 :       0.2300    0.2700    0.2920
  band No.  band energies     occupation
    619       3.9185      2.00000
    620       3.9863      2.00000
    621       4.0809      2.00000
    622       4.1018      2.00000
    623       4.1549      2.00000
    624       4.7437      2.00000
    625       5.0757      0.00000
    626       5.2733      0.00000
    627       5.3076      0.00000
    628       5.4097      0.00000
    629       5.4676      0.00000
    630       5.5024      0.00000
```

The mean potential at the atoms differs from the perfect cell's so that +0.030 eV is added to each, and the perfect cell's highest filled level, 4.241 eV, is taken away. The shares are from VASP's projections on the atoms.

| Band | Level (eV) | Filling | Atoms spanned | Largest shares |
|---|---|---|---|---|
| 624 | 0.53 | 1.00 | 4.8 | Nb102 39%, Zr81 15%, Zr86 15% |
| 625 | 0.86 | 0.00 | 5.1 | Nb102 42%, Zr87 10%, Zr77 6% |

VASP's potentials at the atoms were these, in eV.

```
       1 -80.9612       2 -80.5336       3 -80.7042       4 -81.4980       5 -81.1334
       6 -82.0102       7 -81.0691       8 -81.7107       9 -80.5148      10 -81.6227
      11 -81.8047      12 -81.3645      13 -80.9229      14 -81.7570      15 -81.0246
      16 -81.5018      17 -82.3489      18 -81.7911      19 -81.0808      20 -81.7379
      21 -80.7286      22 -81.6361      23 -82.0354      24 -81.7787      25 -80.9481
      26 -80.6877      27 -81.1230      28 -81.5524      29 -81.4022      30 -82.0139
      31 -81.0425      32 -81.6980      33 -80.6330      34 -81.6210      35 -81.7384
      36 -81.3192      37 -80.6074      38 -81.7652      39 -81.1160      40 -81.5978
      41 -82.1532      42 -81.7162      43 -81.0666      44 -81.4185      45 -80.7787
      46 -81.6597      47 -82.2920      48 -81.7914      49 -80.6837      50 -80.6618
      51 -81.0954      52 -81.4434      53 -81.4021      54 -81.9347      55 -81.0783
      56 -81.3833      57 -80.5969      58 -81.5960      59 -81.7345      60 -81.4467
      61 -80.9026      62 -81.7640      63 -81.1407      64 -81.4399      65 -82.3950
      66 -81.7206      67 -81.0479      68 -81.4182      69 -80.7213      70 -81.5910
      71 -82.3432      72 -81.7804      73 -87.2462      74 -87.7369      75 -86.9180
      76 -86.3559      77 -85.2696      78 -87.2405      79 -87.7263      80 -87.0262
      81 -85.9008      82 -85.3824      83 -87.2086      84 -87.6959      85 -87.0962
      86 -85.8777      87 -85.2625      88 -87.2733      89 -87.5374      90 -87.1284
      91 -86.4220      92 -85.3920      93 -87.2216      94 -87.5732      95 -87.0733
      96 -86.4085      97 -85.4414      98 -87.2513      99 -87.6809     100 -87.1238
     101 -86.4235     102 -41.2309     103-101.7286     104-101.8227     105-101.7729
     106-102.0702     107-101.7857     108-101.8642     109-101.7474     110-101.6928
     111-101.7330     112-101.8240     113-101.7154     114-102.0510     115-101.7452
     116-101.8877     117-101.7822     118-101.7708     119-101.8377     120-101.8407
     121-101.7974     122-102.0362     123-101.7396     124-101.8981     125-101.7077
     126-101.7285
```

The point-charge model gives +0.094 eV for the images. Beyond 6.97 Å the 71 far atoms' potentials differ from the model's by +0.028 V, with a scatter of 0.050 V. So E_corr = 0.094 − (−1)(0.028) = +0.123 eV.

E_defect − E_perfect = −2671.5183 − (−2676.5942) = 5.076 eV.

With the second sampling of k the same atoms gave this.

```
   1 F= -.26715187E+04 E0= -.26715187E+04  d E =-.127317E-14
```

There the difference is −2671.5187 − (−2676.5942) = 5.075 eV. The error bar is √(0.000² + 0.050² + 0.014²), which is rounded to 0.05 eV.

Against the pure elements, with E_F = 0, E_f = 5.076 + (0.123) + (−22.527) − (−24.536) + (−1)(4.442) = 2.77 ± 0.05 eV. It becomes 2.77 + (−2.09) − (0.00) = 0.68 eV when F-rich and 2.77 + (−0.55) − (0.00) = 2.21 eV when F-poor. The first start shown for this charge has a formation energy lower by 0.269 eV, and that one counts.

##### Its transition levels

Its lowest states cross where E_F = (2.03 − (1.76))/1 = 0.27 eV, from +1 to 0 and E_F = (2.50 − (2.03))/1 = 0.47 eV, from 0 to −1.

#### The H interstitial, from void 1

##### Charge +1

VASP printed this energy after each step of the relaxation, in eV, and then these last iterations.

```
   1 F= -.26830959E+04 E0= -.26830910E+04  d E =-.979457E-02
   1 F= -.26830626E+04 E0= -.26830626E+04  d E =-.268306E+04
   2 F= -.26833035E+04 E0= -.26833035E+04  d E =-.268330E+04
   3 F= -.26835515E+04 E0= -.26835515E+04  d E =-.268355E+04
   4 F= -.26836229E+04 E0= -.26836229E+04  d E =-.268362E+04
   5 F= -.26837067E+04 E0= -.26837067E+04  d E =-.268371E+04
   6 F= -.26837848E+04 E0= -.26837848E+04  d E =-.268378E+04
   7 F= -.26838257E+04 E0= -.26838257E+04  d E =-.268383E+04
   8 F= -.26839208E+04 E0= -.26839208E+04  d E =-.268392E+04
   9 F= -.26838508E+04 E0= -.26838508E+04  d E =-.268385E+04
  10 F= -.26840057E+04 E0= -.26840057E+04  d E =-.268401E+04
  11 F= -.26839276E+04 E0= -.26839276E+04  d E =-.268393E+04
  12 F= -.26840351E+04 E0= -.26840351E+04  d E =-.268404E+04
  13 F= -.26840373E+04 E0= -.26840373E+04  d E =-.268404E+04
  14 F= -.26840424E+04 E0= -.26840424E+04  d E =-.268404E+04
  15 F= -.26840460E+04 E0= -.26840460E+04  d E =-.268405E+04
  16 F= -.26840526E+04 E0= -.26840526E+04  d E =-.268405E+04
  17 F= -.26840509E+04 E0= -.26840509E+04  d E =-.268405E+04
  18 F= -.26840556E+04 E0= -.26840556E+04  d E =-.268406E+04
  19 F= -.26840530E+04 E0= -.26840530E+04  d E =-.268405E+04
  20 F= -.26840642E+04 E0= -.26840642E+04  d E =-.268406E+04
  21 F= -.26840627E+04 E0= -.26840627E+04  d E =-.268406E+04
  22 F= -.26840687E+04 E0= -.26840687E+04  d E =-.268407E+04
  23 F= -.26840628E+04 E0= -.26840628E+04  d E =-.268406E+04
  24 F= -.26840709E+04 E0= -.26840709E+04  d E =-.268407E+04
  25 F= -.26840638E+04 E0= -.26840638E+04  d E =-.268406E+04
  26 F= -.26840731E+04 E0= -.26840731E+04  d E =-.268407E+04
  27 F= -.26840656E+04 E0= -.26840656E+04  d E =-.268407E+04
  28 F= -.26840754E+04 E0= -.26840754E+04  d E =-.268408E+04
  29 F= -.26840691E+04 E0= -.26840691E+04  d E =-.268407E+04
  30 F= -.26840765E+04 E0= -.26840765E+04  d E =-.268408E+04
   1 F= -.26840745E+04 E0= -.26840745E+04  d E =-.894587E-18

       N       E                     dE             d eps       ncg     rms          rms(c)
...
DAV:   4    -0.268407584617E+04   -0.65593E-02   -0.36760E-01  1712   0.182E+00    0.131E+00
DAV:   5    -0.268407788688E+04   -0.20407E-02   -0.92134E-02  1720   0.641E-01    0.721E-01
DAV:   6    -0.268407557710E+04    0.23098E-02   -0.22778E-02  1880   0.505E-01    0.479E-01
DAV:   7    -0.268407496399E+04    0.61312E-03   -0.50218E-03  1496   0.231E-01    0.192E-01
DAV:   8    -0.268407453519E+04    0.42880E-03   -0.25291E-03  1360   0.136E-01    0.530E-02
DAV:   9    -0.268407447128E+04    0.63904E-04   -0.63382E-04   848   0.750E-02
   1 F= -.26840745E+04 E0= -.26840745E+04  d E =-.894587E-18

  free  energy   TOTEN  =     -2684.07447128 eV
  energy  without entropy=    -2684.07447128  energy(sigma->0) =    -2684.07447128
```

At this charge every ion could keep its nominal one. It started from PET-MAD's structure, slightly shaken. In 32 steps F fell by 0.98 eV, E0 ended at −2684.0745 eV, and the largest force ended at 0.086 eV/Å. Its electrons are even in number, and this run had no unpaired spins. The relaxation and the second sampling of k took 153 min of wall time on 16 CPU cores.

Its atoms are H 1, F 2 to 73, Zr 74 to 103 and Po 104 to 127. These are the relaxed atoms nearest to the defect, and any others that moved far.

| Atom | From the defect (Å) | Offset x, y, z (Å) | Moved (Å) |
|---|---|---|---|
| H1 (the defect's) | 0.00 | 0.00 0.00 0.00 |  |
| Po127 | 1.92 | −1.84 0.33 −0.45 | 0.76 |
| Zr99 | 2.17 | 0.71 −1.14 1.70 | 0.10 |
| F64 | 2.64 | 0.44 −2.61 0.08 | 0.32 |
| Po123 | 2.74 | 2.68 −0.13 −0.57 | 0.04 |
| Zr102 | 3.24 | 0.98 −2.47 −1.85 | 0.12 |
| F61 | 3.46 | 0.46 −1.08 −3.25 | 0.16 |
| F46 | 3.54 | −1.17 −2.74 −1.91 | 0.24 |
| Po106 | 3.56 | −1.21 0.47 3.31 | 0.04 |
| Zr84 | 3.81 | −3.18 −1.18 1.74 | 0.12 |
| F28 | 4.08 | −2.99 −2.78 0.15 | 0.12 |
| Po110 | 4.27 | 2.69 0.46 3.29 | 0.06 |
| Po125 | 4.44 | −1.23 −3.27 2.75 | 0.06 |
| F8 | 4.46 | 0.86 1.44 −4.13 | 0.00 |

VASP's levels round the last filled one were these, in eV.

```
 k-point     1 :       0.2300    0.2700    0.2920
  band No.  band energies     occupation
    619       3.9734      2.00000
    620       4.0466      2.00000
    621       4.1098      2.00000
    622       4.1508      2.00000
    623       4.1938      2.00000
    624       4.2613      2.00000
    625       5.2172      0.00000
    626       5.3101      0.00000
    627       5.3529      0.00000
    628       5.3858      0.00000
    629       5.5090      0.00000
    630       5.5565      0.00000
```

The mean potential at the atoms differs from the perfect cell's so that 0.000 eV is added to each, and the perfect cell's highest filled level, 4.241 eV, is taken away. The shares are from VASP's projections on the atoms.

| Band | Level (eV) | Filling | Atoms spanned | Largest shares |
|---|---|---|---|---|
| 624 | 0.02 | 1.00 | 24.6 | Po106 6%, Po105 6%, Po125 6% |
| 625 | 0.98 | 0.00 | 14.7 | Zr99 19%, Zr84 12%, Zr97 5% |

VASP's potentials at the atoms were these, in eV.

```
       1 -34.8664       2 -80.8451       3 -80.5837       4 -80.9859       5 -81.4303
       6 -81.2645       7 -81.8497       8 -81.0017       9 -81.7077      10 -80.4958
      11 -81.5270      12 -81.6444      13 -81.3078      14 -80.7804      15 -81.6493
      16 -81.0011      17 -81.3968      18 -82.2469      19 -81.6501      20 -80.9453
      21 -81.7177      22 -80.7116      23 -81.5110      24 -82.2198      25 -81.6712
      26 -80.7969      27 -80.6137      28 -81.0809      29 -81.4392      30 -81.3302
      31 -81.8675      32 -80.9370      33 -81.7182      34 -80.5623      35 -81.5248
      36 -81.6639      37 -81.3078      38 -80.7836      39 -81.6340      40 -81.0274
      41 -81.4119      42 -82.2453      43 -81.6639      44 -80.9726      45 -81.7294
      46 -80.7536      47 -81.4943      48 -82.2208      49 -81.6539      50 -80.7761
      51 -80.8126      52 -81.0701      53 -81.4327      54 -81.3227      55 -81.8694
      56 -80.9191      57 -81.7304      58 -80.7739      59 -81.4912      60 -81.6334
      61 -81.4631      62 -80.7479      63 -81.6672      64 -81.5054      65 -81.7139
      66 -82.2841      67 -81.6315      68 -80.9577      69 -81.7108      70 -80.7718
      71 -81.6164      72 -82.2091      73 -81.7203      74 -85.2530      75 -87.1378
      76 -87.6028      77 -86.9873      78 -86.3032      79 -85.2953      80 -87.1787
      81 -87.5888      82 -86.9983      83 -86.3272      84 -85.2405      85 -87.1527
      86 -87.6091      87 -87.1180      88 -86.2775      89 -85.3122      90 -87.1480
      91 -87.5974      92 -87.0424      93 -86.3246      94 -85.2661      95 -87.1518
      96 -87.5935      97 -87.0742      98 -86.3136      99 -85.4626     100 -87.2178
     101 -87.5596     102 -87.3234     103 -86.3746     104-101.7094     105-101.7264
     106-101.7027     107-101.9185     108-101.6434     109-101.7569     110-101.6393
     111-101.6313     112-101.7095     113-101.7197     114-101.6028     115-102.1163
     116-101.6244     117-101.7721     118-101.5965     119-101.6205     120-101.7414
     121-101.7771     122-101.6153     123-101.9998     124-101.6452     125-101.7910
     126-101.6294     127-102.3859
```

The point-charge model gives +0.094 eV for the images. Beyond 6.97 Å the 59 far atoms' potentials differ from the model's by −0.006 V, with a scatter of 0.026 V. So E_corr = 0.094 − (+1)(−0.006) = +0.101 eV.

E_defect − E_perfect = −2684.0745 − (−2676.5942) = −7.480 eV.

With the second sampling of k the same atoms gave this.

```
   1 F= -.26840714E+04 E0= -.26840714E+04  d E =-.286182E-26
```

There the difference is −2684.0714 − (−2676.5942) = −7.477 eV. The error bar is √(0.003² + 0.026² + 0.006²), which is rounded to 0.03 eV.

Against the pure elements, with E_F = 0, E_f = −7.480 + (0.101) − (−3.410) + (+1)(4.442) = 0.47 ± 0.03 eV. It becomes 0.47 − (0.00) = 0.47 eV when F-rich and 0.47 − (−0.70) = 1.18 eV when F-poor.

##### Charge 0

VASP printed this energy after each step of the relaxation, in eV, and then these last iterations.

```
   1 F= -.26787412E+04 E0= -.26787412E+04  d E =-.222217E-15  mag=     1.0000
   1 F= -.26787589E+04 E0= -.26787589E+04  d E =-.267876E+04  mag=     1.0000
   2 F= -.26789631E+04 E0= -.26789631E+04  d E =-.267896E+04  mag=     1.0000
   3 F= -.26787761E+04 E0= -.26787761E+04  d E =-.267878E+04  mag=     1.0000
   4 F= -.26790578E+04 E0= -.26790578E+04  d E =-.267906E+04  mag=     1.0000
   5 F= -.26790714E+04 E0= -.26790714E+04  d E =-.267907E+04  mag=     1.0000
   6 F= -.26790814E+04 E0= -.26790814E+04  d E =-.267908E+04  mag=     1.0000
   7 F= -.26790657E+04 E0= -.26790657E+04  d E =-.267907E+04  mag=     1.0000
   8 F= -.26790731E+04 E0= -.26790731E+04  d E =-.267907E+04  mag=     1.0000
   9 F= -.26790795E+04 E0= -.26790795E+04  d E =-.267908E+04  mag=     1.0000
  10 F= -.26790740E+04 E0= -.26790740E+04  d E =-.267907E+04  mag=     1.0000
  11 F= -.26790724E+04 E0= -.26790724E+04  d E =-.267907E+04  mag=     1.0000
  12 F= -.26790598E+04 E0= -.26790598E+04  d E =-.267906E+04  mag=     1.0000
  13 F= -.26790788E+04 E0= -.26790788E+04  d E =-.267908E+04  mag=     1.0000
   1 F= -.26790801E+04 E0= -.26790801E+04  d E =-.199789E-29  mag=     1.0000

       N       E                     dE             d eps       ncg     rms          rms(c)
DAV:   1    -0.267908013029E+04   -0.26791E+04   -0.32773E-04  1392   0.481E-02    0.138E-02
DAV:   2    -0.267908013648E+04   -0.61939E-05   -0.69500E-05  1376   0.204E-02    0.155E-02
DAV:   3    -0.267908014166E+04   -0.51795E-05   -0.29782E-05  1336   0.101E-02
   1 F= -.26790801E+04 E0= -.26790801E+04  d E =-.199789E-29  mag=     1.0000

  free  energy   TOTEN  =     -2679.08014166 eV
  energy  without entropy=    -2679.08014166  energy(sigma->0) =    -2679.08014166
```

It has 1 electron more than the nominal charges would give. It started from PET-MAD's structure, with the bonds round one or two ions bent to hold the extra charge, slightly shaken. In 15 steps F fell by 0.34 eV, E0 ended at −2679.0801 eV, and the largest force ended at 0.339 eV/Å. The cell's moment is 1.00 μB. The relaxation and the second sampling of k took 222 min of wall time on 16 CPU cores.

Its atoms are H 1, F 2 to 73, Zr 74 to 103 and Po 104 to 127. These are the relaxed atoms nearest to the defect, and any others that moved far or hold much spin, with the moments that VASP found in their spheres.

| Atom | From the defect (Å) | Offset x, y, z (Å) | Moved (Å) | Moment (μB) |
|---|---|---|---|---|
| H1 (the defect's) | 0.00 | 0.00 0.00 0.00 |  | 0.05 |
| Zr99 | 1.98 | 0.41 −1.77 0.78 | 0.06 | 0.18 |
| Po127 | 2.06 | −1.54 −0.46 −1.29 | 0.27 | 0.11 |
| Po106 | 2.93 | −1.50 −0.13 2.51 | 0.07 | 0.00 |
| Po123 | 2.93 | 2.44 −0.77 −1.44 | 0.08 | 0.00 |
| Po110 | 3.40 | 2.41 −0.15 2.40 | 0.04 | 0.00 |
| F64 | 3.51 | 0.26 −3.43 −0.73 | 0.08 | 0.00 |
| Zr84 | 3.91 | −3.38 −1.78 0.83 | 0.05 | 0.01 |
| Zr102 | 4.07 | 0.66 −3.01 −2.65 | 0.05 | 0.00 |
| F4 | 4.37 | 0.63 4.26 −0.71 | 0.02 | 0.00 |
| F3 | 4.40 | −1.47 3.65 −1.98 | 0.01 | 0.00 |
| Po105 | 4.47 | −1.45 3.82 1.82 | 0.03 | 0.00 |
| F61 | 4.52 | 0.13 −1.72 −4.18 | 0.06 | 0.00 |
| Po125 | 4.56 | −1.49 −3.88 1.88 | 0.06 | −0.01 |
| Zr87 | 5.43 | −3.64 −3.04 −2.65 | 0.06 | 0.11 |

VASP's levels round the last filled one were these, in eV.

```
 spin component 1
 k-point     1 :       0.2300    0.2700    0.2920
  band No.  band energies     occupation
    620       4.0604      1.00000
    621       4.1078      1.00000
    622       4.1476      1.00000
    623       4.1872      1.00000
    624       4.2538      1.00000
    625       4.4764      1.00000
    626       5.3099      0.00000
    627       5.3281      0.00000
    628       5.3464      0.00000
    629       5.4690      0.00000
    630       5.5101      0.00000
    631       5.5419      0.00000
 spin component 2
 k-point     1 :       0.2300    0.2700    0.2920
  band No.  band energies     occupation
    619       3.9863      1.00000
    620       4.0824      1.00000
    621       4.1215      1.00000
    622       4.1632      1.00000
    623       4.1993      1.00000
    624       4.2683      1.00000
    625       5.0000      0.00000
    626       5.3298      0.00000
    627       5.3457      0.00000
    628       5.3782      0.00000
    629       5.4735      0.00000
    630       5.5303      0.00000
```

The mean potential at the atoms differs from the perfect cell's so that −0.007 eV is added to each, and the perfect cell's highest filled level, 4.241 eV, is taken away. The shares are from VASP's projections on the atoms.

| Spin | Band | Level (eV) | Filling | Atoms spanned | Largest shares |
|---|---|---|---|---|---|
| up | 625 | 0.23 | 1.00 | 13.6 | Zr99 16%, Zr87 13%, Po127 13% |
| up | 626 | 1.06 | 0.00 | 18.5 | Zr74 12%, Zr89 11%, Zr79 9% |
| down | 624 | 0.02 | 1.00 | 24.1 | Po110 7%, Po121 7%, Po122 5% |
| down | 625 | 0.75 | 0.00 | 11 | Zr99 20%, Po127 15%, Zr87 12% |

E_defect − E_perfect = −2679.0801 − (−2676.5942) = −2.486 eV.

With the second sampling of k the same atoms gave this.

```
   1 F= -.26790776E+04 E0= -.26790776E+04  d E =-.258450E-11  mag=     1.0000
```

There the difference is −2679.0776 − (−2676.5942) = −2.483 eV. The error bar is √(0.003² + 0.007²), which is rounded to 0.01 eV.

Against the pure elements, with E_F = 0, E_f = −2.486 − (−3.410) = 0.92 ± 0.01 eV. It becomes 0.92 − (0.00) = 0.92 eV when F-rich and 0.92 − (−0.70) = 1.63 eV when F-poor.

##### Charge −1

VASP printed this energy after each step of the relaxation, in eV, and then these last iterations.

```
   1 F= -.26739800E+04 E0= -.26739800E+04  d E =-.934311E-34  mag=    -0.0000
   1 F= -.26745949E+04 E0= -.26745949E+04  d E =-.267459E+04  mag=     0.0000
   2 F= -.26745321E+04 E0= -.26745321E+04  d E =-.267453E+04  mag=     0.0000
   3 F= -.26746787E+04 E0= -.26746787E+04  d E =-.267468E+04  mag=    -0.0000
   4 F= -.26746241E+04 E0= -.26746241E+04  d E =-.267462E+04  mag=    -0.0000
   5 F= -.26747174E+04 E0= -.26747174E+04  d E =-.267472E+04  mag=     0.0000
   6 F= -.26746608E+04 E0= -.26746608E+04  d E =-.267466E+04  mag=    -0.0000
   7 F= -.26747227E+04 E0= -.26747227E+04  d E =-.267472E+04  mag=     0.0000
   8 F= -.26747039E+04 E0= -.26747039E+04  d E =-.267470E+04  mag=     0.0000
   9 F= -.26747172E+04 E0= -.26747172E+04  d E =-.267472E+04  mag=     0.0000
  10 F= -.26746647E+04 E0= -.26746647E+04  d E =-.267466E+04  mag=    -0.0000
  11 F= -.26747326E+04 E0= -.26747326E+04  d E =-.267473E+04  mag=     0.0000
  12 F= -.26746990E+04 E0= -.26746990E+04  d E =-.267470E+04  mag=    -0.0000
  13 F= -.26747362E+04 E0= -.26747362E+04  d E =-.267474E+04  mag=     0.0000
  14 F= -.26747144E+04 E0= -.26747144E+04  d E =-.267471E+04  mag=    -0.0000
  15 F= -.26747349E+04 E0= -.26747349E+04  d E =-.267473E+04  mag=    -0.0000
  16 F= -.26747329E+04 E0= -.26747329E+04  d E =-.267473E+04  mag=     0.0000
  17 F= -.26747300E+04 E0= -.26747300E+04  d E =-.267473E+04  mag=     0.0000
  18 F= -.26747086E+04 E0= -.26747086E+04  d E =-.267471E+04  mag=    -0.0000
   1 F= -.26747310E+04 E0= -.26747310E+04  d E =-.474424E-21  mag=     0.0000

       N       E                     dE             d eps       ncg     rms          rms(c)
DAV:   1    -0.267473098903E+04   -0.26747E+04   -0.52074E-04  1376   0.516E-02    0.150E-02
DAV:   2    -0.267473100020E+04   -0.11171E-04   -0.14604E-04  1376   0.359E-02    0.166E-02
DAV:   3    -0.267473100963E+04   -0.94287E-05   -0.76079E-05  1328   0.219E-02
   1 F= -.26747310E+04 E0= -.26747310E+04  d E =-.474424E-21  mag=     0.0000

  free  energy   TOTEN  =     -2674.73100963 eV
  energy  without entropy=    -2674.73100963  energy(sigma->0) =    -2674.73100963
```

It has 2 electrons more than the nominal charges would give. It started from PET-MAD's structure, with the bonds round one or two ions bent to hold the extra charge, slightly shaken. In 20 steps F fell by 0.75 eV, E0 ended at −2674.7310 eV, and the largest force ended at 0.162 eV/Å. The cell's moment is 0.00 μB. The relaxation and the second sampling of k took 233 min of wall time on 16 CPU cores.

Its atoms are H 1, F 2 to 73, Zr 74 to 103 and Po 104 to 127. These are the relaxed atoms nearest to the defect, and any others that moved far or hold much spin, with the moments that VASP found in their spheres.

| Atom | From the defect (Å) | Offset x, y, z (Å) | Moved (Å) | Moment (μB) |
|---|---|---|---|---|
| H1 (the defect's) | 0.00 | 0.00 0.00 0.00 |  | 0.00 |
| Zr99 | 1.85 | 0.00 −1.82 0.30 | 0.09 | 0.00 |
| Po106 | 2.80 | −1.94 −0.24 2.00 | 0.04 | 0.00 |
| Po110 | 2.83 | 2.02 −0.25 1.97 | 0.05 | 0.00 |
| Po127 | 2.86 | −2.03 −0.77 −1.86 | 0.14 | 0.00 |
| Po123 | 2.88 | 2.01 −0.81 −1.89 | 0.07 | 0.00 |
| F64 | 3.73 | −0.12 −3.54 −1.19 | 0.04 | 0.00 |
| Zr84 | 4.23 | −3.77 −1.89 0.33 | 0.02 | 0.00 |
| F4 | 4.34 | 0.20 4.18 −1.16 | 0.01 | 0.00 |
| Zr94 | 4.36 | 3.91 −1.89 0.35 | 0.02 | 0.00 |
| Zr102 | 4.38 | 0.23 −3.08 −3.11 | 0.03 | 0.00 |
| Po105 | 4.41 | −1.87 3.74 1.38 | 0.01 | 0.00 |
| Po117 | 4.47 | 1.94 3.75 1.47 | 0.02 | 0.00 |
| F21 | 4.54 | 0.05 −1.76 4.18 | 0.05 | 0.00 |

VASP's levels round the last filled one were these, in eV. The second spin's were the same.

```
 spin component 1
 k-point     1 :       0.2300    0.2700    0.2920
  band No.  band energies     occupation
    620       4.0205      1.00000
    621       4.1251      1.00000
    622       4.1459      1.00000
    623       4.2014      1.00000
    624       4.2422      1.00000
    625       4.2783      1.00000
    626       5.3081      0.00000
    627       5.3256      0.00000
    628       5.3804      0.00000
    629       5.4354      0.00000
    630       5.4894      0.00000
    631       5.5178      0.00000
```

The mean potential at the atoms differs from the perfect cell's so that −0.011 eV is added to each, and the perfect cell's highest filled level, 4.241 eV, is taken away. The shares are from VASP's projections on the atoms.

| Band | Level (eV) | Filling | Atoms spanned | Largest shares |
|---|---|---|---|---|
| 625 | 0.03 | 1.00 | 25.8 | Po106 7%, Po105 7%, Po125 7% |
| 626 | 1.06 | 0.00 | 10.6 | Zr74 17%, Zr89 13%, Zr79 13% |

VASP's potentials at the atoms were these, in eV.

```
       1 -32.2376       2 -80.8439       3 -80.5810       4 -81.0449       5 -81.4813
       6 -81.3412       7 -81.9531       8 -81.0345       9 -81.7203      10 -80.5111
      11 -81.5751      12 -81.7498      13 -81.3825      14 -80.8000      15 -81.7124
      16 -81.0479      17 -81.4302      18 -82.3127      19 -81.6975      20 -81.0222
      21 -81.6951      22 -80.6729      23 -81.5759      24 -82.2513      25 -81.7140
      26 -80.8455      27 -80.5098      28 -80.9238      29 -81.3981      30 -81.3103
      31 -81.9555      32 -80.9920      33 -81.7292      34 -80.4671      35 -81.5389
      36 -81.7399      37 -81.3600      38 -80.8226      39 -81.7111      40 -81.0140
      41 -81.4385      42 -82.3462      43 -81.7149      44 -81.0271      45 -81.8047
      46 -80.6057      47 -81.5865      48 -82.2460      49 -81.7403      50 -80.8971
      51 -80.5708      52 -80.9714      53 -81.4563      54 -81.3190      55 -81.9674
      56 -81.0189      57 -81.8359      58 -80.4759      59 -81.5687      60 -81.7508
      61 -81.3685      62 -80.7998      63 -81.6963      64 -80.9684      65 -81.4455
      66 -82.2845      67 -81.7278      68 -81.0049      69 -81.8192      70 -80.6486
      71 -81.5879      72 -82.2231      73 -81.7042      74 -85.2679      75 -87.1940
      76 -87.6477      77 -87.0107      78 -86.3305      79 -85.3061      80 -87.2076
      81 -87.6331      82 -87.0040      83 -86.3832      84 -85.1706      85 -87.1653
      86 -87.6499      87 -86.8329      88 -86.3569      89 -85.3034      90 -87.2225
      91 -87.6470      92 -87.0009      93 -86.3684      94 -85.2184      95 -87.1783
      96 -87.6655      97 -86.8836      98 -86.2121      99 -84.5395     100 -87.2074
     101 -87.6340     102 -87.0178     103 -86.2548     104-101.7924     105-101.7890
     106-101.5306     107-101.9787     108-101.7429     109-101.7961     110-101.5345
     111-101.6117     112-101.7931     113-101.7408     114-101.6691     115-101.9512
     116-101.6948     117-101.8441     118-101.6987     119-101.6437     120-101.7445
     121-101.6505     122-101.7151     123-101.8594     124-101.7049     125-101.6864
     126-101.6608     127-101.5462
```

The point-charge model gives +0.094 eV for the images. Beyond 6.97 Å the 66 far atoms' potentials differ from the model's by −0.023 V, with a scatter of 0.025 V. So E_corr = 0.094 − (−1)(−0.023) = +0.071 eV.

E_defect − E_perfect = −2674.7310 − (−2676.5942) = 1.863 eV.

With the second sampling of k the same atoms gave this.

```
   1 F= -.26747285E+04 E0= -.26747285E+04  d E =-.253877E-78  mag=    -0.0000
```

There the difference is −2674.7285 − (−2676.5942) = 1.866 eV. The error bar is √(0.002² + 0.025² + 0.011²), which is rounded to 0.03 eV.

Against the pure elements, with E_F = 0, E_f = 1.863 + (0.071) − (−3.410) + (−1)(4.442) = 0.90 ± 0.03 eV. It becomes 0.90 − (0.00) = 0.90 eV when F-rich and 0.90 − (−0.70) = 1.60 eV when F-poor.

##### Its transition levels

Its lowest states cross where E_F = (0.90 − (0.47))/2 = 0.21 eV, from +1 to −1.

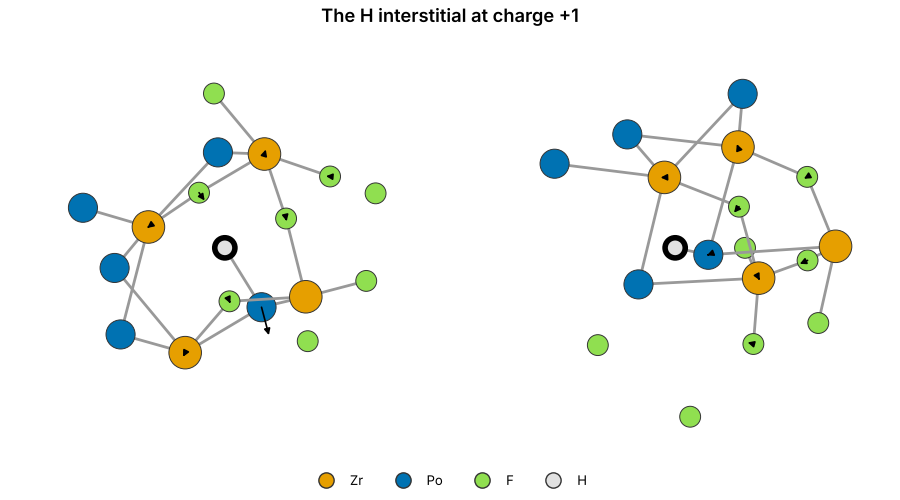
The relaxed atoms within 4.6 Å of the H interstitial at charge +1, in two views. The defect's own atom has a thick black ring. An arrow starts at an atom's new place and shows the move that brought it there, at true scale, where that is over 0.1 Å.

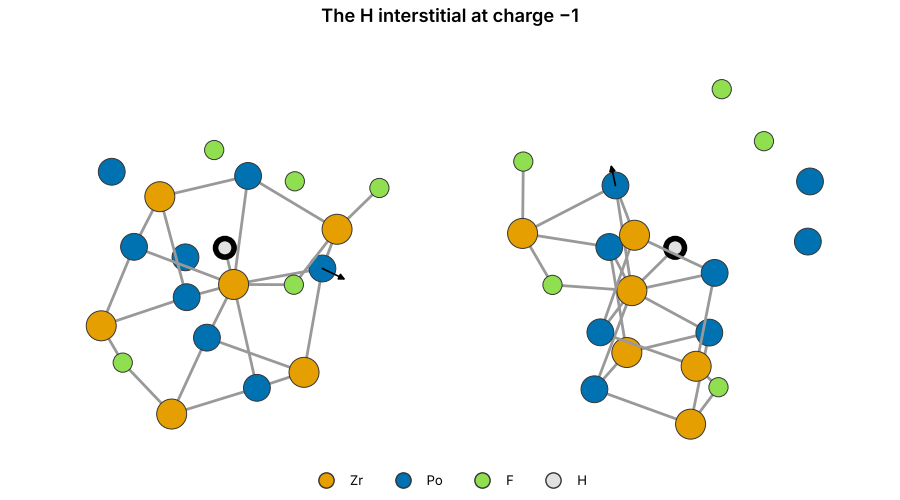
The relaxed atoms within 5.1 Å of the H interstitial at charge −1, in two views. The defect's own atom has a thick black ring. An arrow starts at an atom's new place and shows the move that brought it there, 6 times enlarged, where that is over 0.1 Å.

### All the dopants' energies

| Dopant | Charge | F-rich (eV) | F-poor (eV) | Error bar (eV) |
|---|---|---|---|---|
| Sc-on-Zr substitute | −1 | 0.73 | 1.12 | 0.03 |
| O-on-F substitute | +1 | 0.52 | 0.90 | 0.09 |
| O-on-F substitute | 0 | 0.36 | 0.74 | 0.03 |
| O-on-F substitute | −1 | 0.33 | 0.71 | 0.04 |
| Nb-on-Zr substitute | +1 | −0.33 | 1.21 | 0.03 |
| Nb-on-Zr substitute | 0 | −0.06 | 1.47 | 0.01 |
| Nb-on-Zr substitute | −1 | 0.41 | 1.94 | 0.03 |
| H interstitial | +1 | 0.47 | 1.18 | 0.03 |
| H interstitial | 0 | 0.92 | 1.63 | 0.01 |
| H interstitial | −1 | 0.90 | 1.60 | 0.03 |

These are for a Fermi level at the valence band's top. A value that stays negative at the crystal's own Fermi level means that the dopant would alloy with it, or form a compound that wasn't counted.

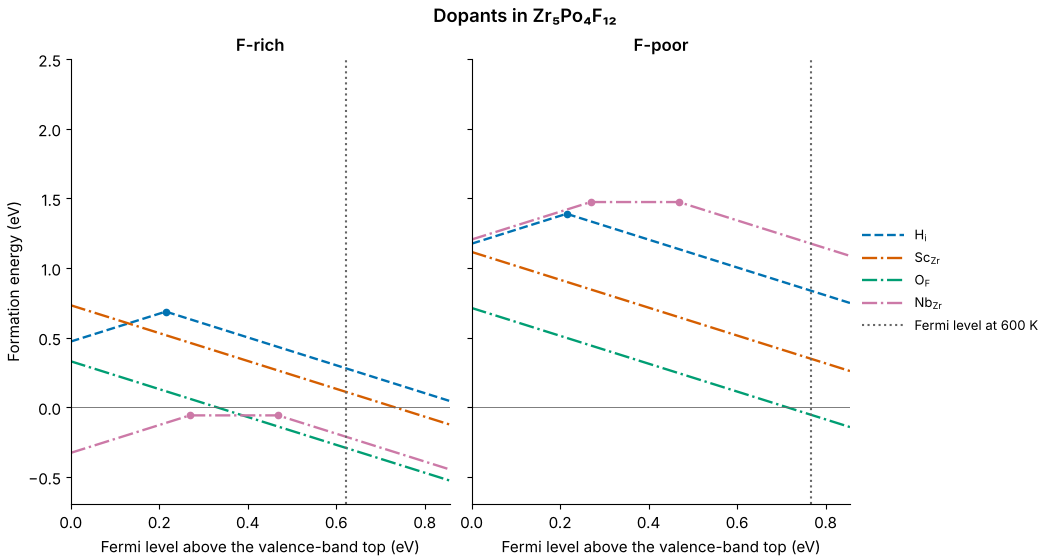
Each dopant's formation energy against the Fermi level, in the lowest of the charge states that gave an energy, under F-rich and F-poor conditions. A line's slope is the charge, and a dot is a transition level. Each dopant is as rich as its element and the binaries that were calculated allow, and its subscript is the site that it takes, or i between the sites. The dotted line is the Fermi level at which the undoped crystal is neutral at 600 K. Lines above 2.5 eV or below −0.7 eV are cut off.

| Dopant | Transition levels (eV above the valence band's top) |
|---|---|
| Sc-on-Zr substitute | −1 throughout, of the charges tried |
| O-on-F substitute | −1 throughout, of the charges tried |
| Nb-on-Zr substitute | (+1/0) at 0.27 ± 0.02; (0/−1) at 0.47 ± 0.03 |
| H interstitial | (+1/−1) at 0.21 ± 0.02 |

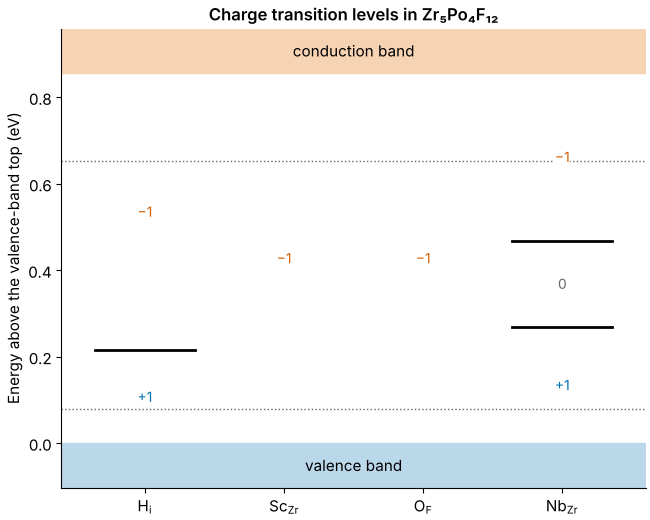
Each dopant's transition levels in the gap, as black bars, with the charge that it takes for a Fermi level between them. Only some charges were tried, so a level can be missing, most of all for a dear defect. One without a bar keeps one of those charges across the gap, and a range too narrow for a label has none. The band edges are HSE06's, and the dotted lines are those of r²SCAN+rVV10.

### What doping would give

For each dopant the neutrality of the crystal was solved again, with 1.0×10¹⁸ of its atoms per cm³ put in whether or not they would dissolve. The native defects reach equilibrium with them at 600 K, and all are then frozen and cooled to 300 K. Where native defects are cheap they take up a dopant's charge, and the carriers stay near the undoped crystal's, which has 9.0×10⁸ holes and 6.6×10¹⁶ electrons per cm³ when F-rich and 2.1×10⁷ holes and 2.8×10¹⁸ electrons per cm³ when F-poor.

| Dopant | Condition | Fermi level at 600 K (eV) | Commonest native defect (cm⁻³) | Fermi level at 300 K (eV) | Free holes (cm⁻³) | Free electrons (cm⁻³) | Self-trapped carriers (cm⁻³) | The sought free carrier, middle 68% of 150 draws from the error bars |
|---|---|---|---|---|---|---|---|---|
| Sc-on-Zr substitute | F-rich | 0.62 | F vacancy, 8.9×10¹⁸ | 0.65 | 1.8×10⁹ | 3.4×10¹⁶ | not calculated | holes, 1.1×10⁸ to 2.2×10¹⁰ |
| Sc-on-Zr substitute | F-poor | 0.77 | F vacancy, 1.0×10²¹ | 0.76 | 2.5×10⁷ | 2.4×10¹⁸ | not calculated | holes, 5.0×10⁶ to 1.2×10⁸ |
| O-on-F substitute | F-rich | 0.62 | F vacancy, 8.9×10¹⁸ | 0.65 | 1.8×10⁹ | 3.4×10¹⁶ | not calculated | holes, 1.0×10⁸ to 2.5×10¹⁰ |
| O-on-F substitute | F-poor | 0.77 | F vacancy, 1.0×10²¹ | 0.76 | 2.5×10⁷ | 2.4×10¹⁸ | not calculated | holes, 4.6×10⁶ to 1.6×10⁸ |
| Nb-on-Zr substitute | F-rich | 0.62 | F vacancy, 8.8×10¹⁸ | 0.65 | 1.8×10⁹ | 3.3×10¹⁶ | not calculated | holes, 1.0×10⁸ to 2.6×10¹⁰ |
| Nb-on-Zr substitute | F-poor | 0.77 | F vacancy, 1.0×10²¹ | 0.76 | 2.5×10⁷ | 2.4×10¹⁸ | not calculated | holes, 4.6×10⁶ to 1.6×10⁸ |
| H interstitial | F-rich | 0.62 | F vacancy, 8.9×10¹⁸ | 0.65 | 1.8×10⁹ | 3.4×10¹⁶ | not calculated | holes, 1.0×10⁸ to 2.5×10¹⁰ |
| H interstitial | F-poor | 0.77 | F vacancy, 1.0×10²¹ | 0.76 | 2.5×10⁷ | 2.4×10¹⁸ | not calculated | holes, 4.6×10⁶ to 1.6×10⁸ |

### Limits

Each dopant was tried on one site, from one start for each charge, or from two spin states for a second carrier on an anion or in a d shell, and all of hydrogen's charges started from its neutral structure. One that would rather sit elsewhere, or pair with a native defect, could compensate itself, and that wasn't tested. The error bars leave out the cell's size and the functional.

